# Simulated properties of Zr2Ti2Mn3Fe2Sn3F44, polymorph F1 (part 1 of 5)

The nominal charges in Zr2Ti2Mn3Fe2Sn3F44 are Zr +4, Ti +4, Mn +4, Fe +2, Sn +4 and F -1. A structure search gave the polymorphs and their orderings their names. “The learned potential” is the interatomic potential of that search. PET-MAD and PET-OMat are open learned potentials, and are named wherever they're used. Our DFT code, like VASP, is a plane-wave DFT code. These logs supplement a report on the compound, whose other calculations supply the inputs that aren't derived here.

F1-6, an ordering of polymorph F1, as relaxed in r²SCAN+rVV10 with no U, in fractional coordinates:
P1; a 7.638, b 8.603, c 12.118, α 77.9, β 81.6, γ 64.8
Zr 0.889 0.758 0.415
Zr 0.425 0.796 0.087
Ti 0.069 0.138 0.729
Ti 0.819 0.640 0.734
Mn 0.658 0.307 0.074
Mn 0.570 0.148 0.711
Mn 0.321 0.641 0.718
Fe 0.109 0.245 0.402
Fe 0.611 0.249 0.392
Sn 0.162 0.308 0.067
Sn 0.357 0.745 0.386
Sn 0.877 0.817 0.071
F 0.669 0.309 0.932
F 0.296 0.606 0.863
F 0.093 0.224 0.564
F 0.830 0.148 0.697
F 0.870 0.770 0.238
F 0.943 0.383 0.738
F 0.875 0.210 0.408
F 0.081 0.553 0.083
F 0.840 0.623 0.574
F 0.569 0.176 0.553
F 0.144 0.809 0.081
F 0.437 0.839 0.926
F 0.045 0.094 0.876
F 0.258 0.993 0.427
F 0.575 0.638 0.729
F 0.082 0.876 0.323
F 0.698 0.880 0.714
F 0.423 0.890 0.241
F 0.819 0.068 0.100
F 0.692 0.016 0.363
F 0.615 0.747 0.413
F 0.886 0.347 0.061
F 0.198 0.341 0.908
F 0.813 0.596 0.881
F 0.966 0.492 0.386
F 0.316 0.138 0.722
F 0.723 0.656 0.111
F 0.447 0.398 0.702
F 0.651 0.310 0.229
F 0.498 0.540 0.053
F 0.548 0.481 0.419
F 0.348 0.281 0.377
F 0.588 0.956 0.055
F 0.918 0.839 0.912
F 0.569 0.110 0.855
F 0.915 0.883 0.523
F 0.067 0.639 0.710
F 0.114 0.261 0.235
F 0.186 0.905 0.710
F 0.383 0.634 0.243
F 0.220 0.061 0.073
F 0.354 0.703 0.561
F 0.184 0.607 0.447
F 0.427 0.264 0.106
Zr has 8 F at 1.90–2.20 Å; Ti has 6 F at 1.74–1.99 Å; Mn has 5 or 6 F at 1.70–2.04 Å (uncounted ones from 2.07); Fe has 6 F at 1.91–2.00 Å; Sn has 6 to 8 F at 1.89–2.13 Å.
By those neighbours, no two Zr share an anion; the Ti polyhedra share corners with one another and form isolated groups; the Mn polyhedra share corners with one another and form isolated groups; the Fe polyhedra share corners with one another and form chains; the Sn polyhedra share corners with one another and form isolated groups. All the bonds between cations and anions together form sheets.

A calculation below may use another cell or other axes, or relax the structure again.

## Magnetism of Zr2Ti2Mn3Fe2Sn3F44, polymorph F1

The report has this polymorph's magnetic study, which fixed its Hubbard U as follows.

Our DFT code, linear response in r²SCAN+U, polymorph F1, in a first state, with U in = Fe 4.0 eV, Mn 4.0 eV, cell repeated 1×1×1
Crystal: 56 atoms, lattice volume = 704.060 Å³
Mn (atom 46 and its equivalents): n₀ = 4.6813, χ₀ = -0.2942 eV⁻¹, χ = -0.1100 eV⁻¹, U = 5.695 eV
Mn (atom 47 and its equivalents): n₀ = 4.8184, χ₀ = -0.1467 eV⁻¹, χ = -0.0827 eV⁻¹, U = 5.272 eV
Mn (atom 48 and its equivalents): n₀ = 4.8087, χ₀ = -0.1456 eV⁻¹, χ = -0.0827 eV⁻¹, U = 5.217 eV
Fe (atom 49 and its equivalents): n₀ = 5.5185, χ₀ = -0.1296 eV⁻¹, χ = -0.0869 eV⁻¹, U = 3.797 eV
Fe (atom 50 and its equivalents): n₀ = 5.5146, χ₀ = -0.1275 eV⁻¹, χ = -0.0859 eV⁻¹, U = 3.793 eV

Our DFT code, linear response in r²SCAN+U, polymorph F1, in the lowest state of that study, with U in = Fe 3.79 eV, Mn 5.39 eV, cell repeated 1×1×1
Crystal: 56 atoms, lattice volume = 704.060 Å³
Mn (atom 46 and its equivalents): n₀ = 4.6511, χ₀ = -0.2789 eV⁻¹, χ = -0.1068 eV⁻¹, U = 5.775 eV
Mn (atom 47 and its equivalents): n₀ = 4.7901, χ₀ = -0.1386 eV⁻¹, χ = -0.0797 eV⁻¹, U = 5.335 eV
Mn (atom 48 and its equivalents): n₀ = 4.7796, χ₀ = -0.1376 eV⁻¹, χ = -0.0797 eV⁻¹, U = 5.282 eV
Fe (atom 49 and its equivalents): n₀ = 5.5248, χ₀ = -0.1318 eV⁻¹, χ = -0.0877 eV⁻¹, U = 3.818 eV
Fe (atom 50 and its equivalents): n₀ = 5.5205, χ₀ = -0.1298 eV⁻¹, χ = -0.0868 eV⁻¹, U = 3.822 eV

U by element, polymorph F1. The U used comes from the state before the last search, as the mean over that element's sites, and the last column is how far it moves when recalculated in that search's lowest state
element  U used (eV)  from             change (eV)
Fe       3.79         linear response  0.03
Mn       5.39         linear response  0.07

## The Hubbard U of Zr2Ti2Mn3Fe2Sn3F44, polymorph F1

Semilocal functionals spread the electrons of a partly filled d or f shell too far, because each electron partly repels itself. DFT+U adds a penalty on fractional occupations of that shell, and its strength U has to come from somewhere. Here it is calculated in two ways, in VASP 6.6.1 with r²SCAN.

The structure is state F1-1 of polymorph F1. These are its lattice vectors in Å, and its atoms with their fractional coordinates:

```
   7.6393    0.0028    0.0075
   3.7123    7.7932   -0.0039
   1.7739    1.9798   11.8279
1 F 0.6698 0.3095 0.9315
2 F 0.2941 0.6034 0.8671
3 F 0.0948 0.2257 0.5630
4 F 0.8332 0.1485 0.6931
5 F 0.8716 0.7693 0.2368
6 F 0.9410 0.3845 0.7380
7 F 0.8771 0.2086 0.4056
8 F 0.0777 0.5522 0.0793
9 F 0.8369 0.6273 0.5738
10 F 0.5689 0.1756 0.5520
11 F 0.1479 0.8050 0.0829
12 F 0.4368 0.8368 0.9308
13 F 0.0395 0.0955 0.8761
14 F 0.2582 0.9974 0.4235
15 F 0.5757 0.6370 0.7315
16 F 0.0809 0.8750 0.3205
17 F 0.6977 0.8795 0.7133
18 F 0.4201 0.8906 0.2366
19 F 0.8188 0.0699 0.0995
20 F 0.6904 0.0152 0.3630
21 F 0.6165 0.7486 0.4113
22 F 0.8821 0.3467 0.0610
23 F 0.1979 0.3354 0.9075
24 F 0.8141 0.5965 0.8834
25 F 0.9607 0.4931 0.3852
26 F 0.3136 0.1372 0.7231
27 F 0.7179 0.6566 0.1144
28 F 0.4476 0.3964 0.7030
29 F 0.6496 0.3083 0.2284
30 F 0.5016 0.5368 0.0519
31 F 0.5484 0.4786 0.4168
32 F 0.3473 0.2833 0.3749
33 F 0.5896 0.9576 0.0556
34 F 0.9185 0.8402 0.9119
35 F 0.5728 0.1085 0.8545
36 F 0.9230 0.8808 0.5204
37 F 0.0641 0.6390 0.7108
38 F 0.1169 0.2636 0.2330
39 F 0.1866 0.9052 0.7114
40 F 0.3867 0.6364 0.2378
41 F 0.2168 0.0587 0.0745
42 F 0.3504 0.7003 0.5641
43 F 0.1825 0.6022 0.4441
44 F 0.4302 0.2661 0.1030
45 Ti 0.0688 0.1375 0.7299
46 Ti 0.8174 0.6387 0.7365
47 Mn 0.6582 0.3072 0.0736
48 Mn 0.5707 0.1464 0.7109
49 Mn 0.3199 0.6391 0.7223
50 Fe 0.1081 0.2486 0.4027
51 Fe 0.6122 0.2467 0.3926
52 Zr 0.8885 0.7575 0.4151
53 Zr 0.3536 0.7448 0.3876
54 Sn 0.1629 0.3049 0.0662
55 Sn 0.8772 0.8170 0.0706
56 Sn 0.4250 0.7959 0.0914
```

### The U that matches a hybrid functional

A hybrid functional removes part of the same self-interaction error as a U does, with no parameter for each element. So one way to fix U is to ask at which value r²SCAN+U leaves the same moment on the open shell as HSE06 does. That moment measures how far the shell's electrons are shared with its neighbours. All these runs have the cell of 56 atoms, a 2×2×1 k-mesh and a cutoff of 500 eV, so that they can be compared directly. The U has Dudarev's form, in which it stands for U − J, and is the same on every open shell. Every run starts from the orbitals at U = 4 eV, directly or through its neighbours in U, and is restarted if it doesn't settle, sometimes from free atoms. The inputs shown are excerpts, and the cycles shown are the last start's last. HSE06 has PRECFOCK = Fast. In the tables of moments, ion 47 is Mn, ion 48 is Mn, ion 49 is Mn, ion 50 is Fe, ion 51 is Fe.

#### r²SCAN+U at U = 0 eV

```
DAV:  21    -0.541790823781E+03   -0.17496E-03   -0.24607E-04  5430   0.111E-01    0.432E-01
DAV:  22    -0.541790777794E+03    0.45987E-04   -0.48976E-05  3270   0.101E-01
   1 F= -.54179078E+03 E0= -.54178629E+03  d E =-.896627E-02  mag=    21.0000

 magnetization (x)
# of ion       s       p       d       f       tot
   47        0.010   0.015   2.900   0.000   2.925
   48        0.012   0.016   3.548   0.000   3.576
   49        0.012   0.014   3.534   0.000   3.560
   50        0.014   0.015   4.282   0.000   4.310
   51        0.014   0.013   4.279   0.000   4.306
```

| Spin | Highest filled level (eV) | Lowest empty level (eV) |
| --- | --- | --- |
| 1 | 1.5368 | 1.5475 |
| 2 | -0.7011 | 2.1340 |

The number of filled bands differs between k-points. A band crosses the Fermi level on this mesh, so there is no gap.

#### r²SCAN+U at U = 2 eV

```
DAV:  10    -0.537621684953E+03   -0.24125E-03   -0.65082E-04  8220   0.372E-01    0.228E-01
DAV:  11    -0.537621655069E+03    0.29884E-04   -0.37224E-04  6150   0.506E-01
   1 F= -.53762166E+03 E0= -.53761983E+03  d E =-.365668E-02  mag=    21.0000

 magnetization (x)
# of ion       s       p       d       f       tot
   47        0.011   0.015   2.846   0.000   2.872
   48        0.012   0.016   3.669   0.001   3.699
   49        0.012   0.014   3.657   0.000   3.684
   50        0.014   0.016   4.356   0.000   4.386
   51        0.014   0.014   4.355   0.000   4.384
```

| Spin | Highest filled level (eV) | Lowest empty level (eV) |
| --- | --- | --- |
| 1 | 1.1690 | 1.2133 |
| 2 | -0.5953 | 2.6379 |

The gap is 1.2133 − (1.1690) = 0.0443 eV.

#### r²SCAN+U at U = 4 eV

```
ENCUT = 500
LASPH = True
LMAXMIX = 6
EDIFF = 5.6e-05
ISMEAR = 0
SIGMA = 0.03
ISPIN = 2
LDAU = True
LDAUTYPE = 2
LDAUL = -1 -1 2 2 -1 -1
LDAUU = 0 0 4 4 0 0
LDAUJ = 0 0 0 0 0 0
METAGGA = R2SCAN
ISTART = 0
ICHARG = 2
```

```
DAV:  20    -0.533817730209E+03   -0.80239E-04   -0.29415E-03  8520   0.378E-01    0.561E-02
DAV:  21    -0.533817698228E+03    0.31981E-04   -0.40313E-04  6195   0.265E-01
   1 F= -.53381770E+03 E0= -.53381770E+03  d E =-.400571E-18  mag=    21.0000

 magnetization (x)
# of ion       s       p       d       f       tot
   47        0.011   0.016   2.887   0.000   2.914
   48        0.012   0.017   3.735   0.001   3.765
   49        0.012   0.015   3.724   0.000   3.751
   50        0.015   0.018   4.425   0.000   4.457
   51        0.015   0.016   4.425   0.000   4.456
```

| Spin | Highest filled level (eV) | Lowest empty level (eV) |
| --- | --- | --- |
| 1 | 0.6097 | 1.1821 |
| 2 | -0.4883 | 3.0076 |

The gap is 1.1821 − (0.6097) = 0.5724 eV.

#### r²SCAN+U at U = 6 eV

```
DAV:  10    -0.530283086723E+03   -0.28616E-03   -0.50053E-04  7575   0.236E-01    0.490E-02
DAV:  11    -0.530283059577E+03    0.27145E-04   -0.77440E-05  4050   0.110E-01
   1 F= -.53028306E+03 E0= -.53028306E+03  d E =-.209648E-14  mag=    21.0000

 magnetization (x)
# of ion       s       p       d       f       tot
   47        0.012   0.016   2.992   0.000   3.021
   48        0.013   0.017   3.778   0.001   3.808
   49        0.012   0.015   3.765   0.000   3.794
   50        0.016   0.019   4.486   0.000   4.521
   51        0.016   0.017   4.487   0.000   4.520
```

| Spin | Highest filled level (eV) | Lowest empty level (eV) |
| --- | --- | --- |
| 1 | 0.1054 | 1.1931 |
| 2 | -0.4174 | 3.3478 |

The gap is 1.1931 − (0.1054) = 1.0877 eV.

#### r²SCAN+U at U = 8 eV

```
DAV:  13    -0.526995629407E+03    0.12483E-03   -0.57647E-05  3375   0.107E-01    0.216E-02
DAV:  14    -0.526995660914E+03   -0.31507E-04   -0.29261E-05  3120   0.810E-02
   1 F= -.52699566E+03 E0= -.52699566E+03  d E =-.336604E-23  mag=    21.0000

 magnetization (x)
# of ion       s       p       d       f       tot
   47        0.013   0.018   3.112   0.000   3.143
   48        0.013   0.017   3.811   0.001   3.842
   49        0.013   0.016   3.798   0.001   3.827
   50        0.016   0.020   4.542   0.000   4.579
   51        0.016   0.018   4.542   0.000   4.577
```

| Spin | Highest filled level (eV) | Lowest empty level (eV) |
| --- | --- | --- |
| 1 | -0.1122 | 1.2632 |
| 2 | -0.3551 | 3.5530 |

The gap is 1.2632 − (-0.1122) = 1.3754 eV.

#### r²SCAN+U at U = 10 eV

```
DAV:  13    -0.523946560568E+03    0.17024E-03   -0.14220E-04  4830   0.128E-01    0.433E-02
DAV:  14    -0.523946593409E+03   -0.32841E-04   -0.81863E-05  3750   0.114E-01
   1 F= -.52394659E+03 E0= -.52394659E+03  d E =-.558507E-92  mag=    21.0000

 magnetization (x)
# of ion       s       p       d       f       tot
   47        0.014   0.019   3.248   0.000   3.282
   48        0.013   0.017   3.835   0.001   3.866
   49        0.013   0.016   3.822   0.001   3.852
   50        0.017   0.022   4.591   0.000   4.631
   51        0.017   0.020   4.591   0.000   4.628
```

| Spin | Highest filled level (eV) | Lowest empty level (eV) |
| --- | --- | --- |
| 1 | -0.1209 | 1.1368 |
| 2 | -0.3083 | 3.5484 |

The gap is 1.1368 − (-0.1209) = 1.2577 eV.

#### HSE06

```
ENCUT = 500
LASPH = True
LMAXMIX = 6
EDIFF = 0.000224
ISMEAR = 0
SIGMA = 0.03
ISPIN = 2
GGA = PE
LHFCALC = True
HFSCREEN = 0.20787
ISTART = 1
ICHARG = 0
```

```
DAV:  11    -0.433814747039E+03   -0.31244E-03   -0.61677E-04  3885   0.175E-01    0.179E-01
DAV:  12    -0.433814945608E+03   -0.19857E-03   -0.48429E-04  3795   0.167E-01
   1 F= -.43381495E+03 E0= -.43381495E+03  d E =-.101033E-32  mag=    21.0000

 magnetization (x)
# of ion       s       p       d       f       tot
   47        0.010   0.016   2.809   0.000   2.835
   48        0.010   0.016   3.674   0.000   3.700
   49        0.010   0.014   3.666   0.000   3.690
   50        0.011   0.019   4.382   0.000   4.412
   51        0.011   0.018   4.383   0.000   4.412
```

| Spin | Highest filled level (eV) | Lowest empty level (eV) |
| --- | --- | --- |
| 1 | 0.3442 | 1.5038 |
| 2 | -1.6039 | 2.7755 |

The gap is 1.5038 − (0.3442) = 1.1596 eV.

#### Matching

The gap matches HSE06's at U = 6 + 2 × (1.1596 − 1.0877) / (1.3754 − 1.0877) = 6.50 eV. Between those runs, 0.1 eV of gap is worth 0.70 eV of U.

The gap reaches half of HSE06's at U = 4 + 2 × (0.5798 − 0.5724) / (1.0877 − 0.5724) = 4.03 eV. No shell that gets a U is given a lower one, so that the crystal stays clearly an insulator, as it is in HSE06.

Mn's mean moment is 3.3830 μB in HSE06, and 3.3273 and 3.3907 at U = 0 and 2 eV. So U = 0 + 2 × (3.3830 − 3.3273) / (3.3907 − 3.3273) = 1.76 eV. Atom by atom the same working gives none, 2.15, 2.27, and those that match have a standard deviation of 0.06 eV. The moment changes by 0.0317 μB per eV there, so its last printed digit is worth 0.03 eV. In quadrature these give ± 0.07 eV, which is numerical only.

Fe's mean moment is 4.3825 μB in HSE06, and 4.3555 and 4.4250 at U = 2 and 4 eV. So U = 2 + 2 × (4.3825 − 4.3555) / (4.4250 − 4.3555) = 2.78 eV. Atom by atom the same working gives 2.75, 2.80, and those that match have a standard deviation of 0.02 eV. The moment changes by 0.0348 μB per eV there, so its last printed digit is worth 0.03 eV. In quadrature these give ± 0.04 eV, which is numerical only.

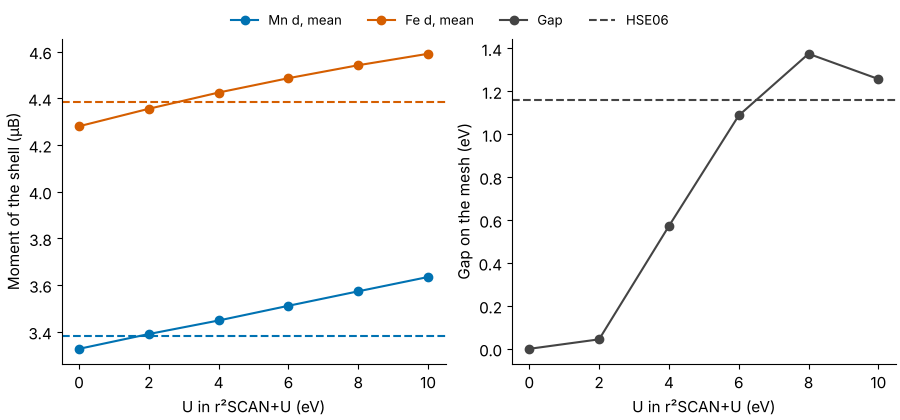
The open shell's moment (left) and the gap (right) in r²SCAN+U against U. The dashed lines are HSE06's values on the same cell and k-mesh.

### Linear response

The exact energy is straight between whole numbers of electrons, and a semilocal functional's is curved. DFT+U assumes that the same should hold for one shell. Linear response measures that curvature. The levels of one atom's shell are lowered by a small amount α, and the shell's electrons N are counted. With the density held the answer is χ₀ = dN/dα, which comes from the orbitals mixing anew, and in a metal also from their refilling. Once the density is self-consistent it is χ, which the electrons' repulsion has made smaller. Then U = 1/χ − 1/χ₀. In VASP the shift is LDAUTYPE = 3, whose LDAUU and LDAUJ lower the two spins' levels. It can't be joined with a U, so the state that answers is plain r²SCAN's. A meta-GGA's potential depends on the kinetic-energy density too, so that is held along with the density. The occupation matrices are held with them, which is why the bare count is read from the table of charges. Only the shifted atom's own answer is inverted, and not the matrix over all sites.

#### Mn (atom 48), in a cell of 56 atoms

The cell is the primitive one, which puts the shifted atom's nearest image 7.64 Å away, and the k-mesh is 4×4×3. The shifted atom is made a species of its own, so these outputs number the ions anew, with it as ion 1. Of the other Mn, ion 55 lies 5.09 Å from it, ion 56 lies 3.86 Å from it.

The main lines of the ground state's input and its cycles, both from its last start if it needed several, the shell's occupation matrix for each spin, and the charges and moments:

```
ENCUT = 500
LASPH = True
LMAXMIX = 6
EDIFF = 1.12e-06
ISMEAR = 0
SIGMA = 0.1
ISPIN = 2
METAGGA = R2SCAN
LDAU = True
LDAUTYPE = 3
LDAUL = 2 -1 -1 -1 -1 -1 2
LDAUU = 0 0 0 0 0 0 0
LDAUJ = 0 0 0 0 0 0 0
ISTART = 0
ICHARG = 2
```

```
       N       E                     dE             d eps       ncg     rms          rms(c)
DAV:   1     0.112621270769E+05    0.11262E+05   -0.19964E+05 55935   0.604E+03
DAV:   2     0.301767129789E+04   -0.82445E+04   -0.74776E+04 58020   0.164E+03
DAV:   3     0.383627712697E+02   -0.29793E+04   -0.27585E+04 61005   0.791E+02
DAV:   4    -0.652657479142E+03   -0.69102E+03   -0.66247E+03 60900   0.443E+02
DAV:   5    -0.780351626196E+03   -0.12769E+03   -0.12522E+03 62370   0.284E+02
DAV:   6    -0.808079016137E+03   -0.27727E+02   -0.27195E+02 62400   0.127E+02    0.756E+01
DAV:   7    -0.558715111826E+03    0.24936E+03   -0.21610E+02 60030   0.137E+02    0.424E+01
DAV:   8    -0.543675862217E+03    0.15039E+02   -0.72024E+01 62400   0.760E+01    0.294E+01
DAV:   9    -0.540999730443E+03    0.26761E+01   -0.30066E+01 62400   0.548E+01    0.226E+01
DAV:  10    -0.541375193580E+03   -0.37546E+00   -0.81009E+00 62400   0.283E+01    0.173E+01
DAV:  11    -0.541756594871E+03   -0.38140E+00   -0.50576E+00 59985   0.320E+01    0.552E+00
DAV:  12    -0.541841696187E+03   -0.85101E-01   -0.18337E+00 60630   0.149E+01    0.366E+00
DAV:  13    -0.541824789978E+03    0.16906E-01   -0.47295E-01 62400   0.645E+00    0.239E+00
DAV:  14    -0.541824084968E+03    0.70501E-03   -0.15829E-01 62280   0.465E+00    0.193E+00
DAV:  15    -0.541817477392E+03    0.66076E-02   -0.48237E-02 60120   0.343E+00    0.978E-01
DAV:  16    -0.541811630293E+03    0.58471E-02   -0.23754E-02 61800   0.205E+00    0.373E-01
DAV:  17    -0.541811583244E+03    0.47049E-04   -0.10460E-02 61860   0.919E-01    0.150E-01
DAV:  18    -0.541811736586E+03   -0.15334E-03   -0.25653E-03 62400   0.447E-01    0.136E-01
DAV:  19    -0.541811699757E+03    0.36829E-04   -0.85807E-04 61965   0.332E-01    0.120E-01
DAV:  20    -0.541811649336E+03    0.50422E-04   -0.51043E-04 62220   0.304E-01    0.727E-02
DAV:  21    -0.541811640646E+03    0.86895E-05   -0.26317E-04 62250   0.122E-01    0.743E-02
DAV:  22    -0.541811596646E+03    0.44000E-04   -0.63226E-05 61620   0.122E-01    0.231E-02
DAV:  23    -0.541811589624E+03    0.70215E-05   -0.43080E-05 52800   0.472E-02    0.200E-02
DAV:  24    -0.541811591181E+03   -0.15572E-05   -0.67125E-06 36120   0.409E-02    0.120E-02
DAV:  25    -0.541811606183E+03   -0.15001E-04   -0.81695E-06 40185   0.290E-02    0.386E-03
DAV:  26    -0.541811614260E+03   -0.80771E-05   -0.37831E-06 32505   0.166E-02    0.356E-03
DAV:  27    -0.541811618179E+03   -0.39190E-05   -0.85817E-07 25845   0.114E-02    0.256E-03
DAV:  28    -0.541811622613E+03   -0.44344E-05   -0.59804E-07 25215   0.116E-02    0.115E-03
DAV:  29    -0.541811625012E+03   -0.23984E-05   -0.57218E-07 24810   0.871E-03    0.424E-04
DAV:  30    -0.541811626440E+03   -0.14288E-05   -0.42464E-07 23760   0.831E-03    0.473E-04
DAV:  31    -0.541811628028E+03   -0.15874E-05   -0.34689E-07 23055   0.672E-03    0.429E-04
DAV:  32    -0.541811628563E+03   -0.53512E-06   -0.29224E-07 22620   0.645E-03
   1 F= -.54181163E+03 E0= -.54179663E+03  d E =-.300026E-01  mag=    21.0000
```

```
spin component  1
  0.9282  0.0009 -0.0013 -0.0002 -0.0009
  0.0009  0.9402 -0.0186 -0.0020 -0.0076
 -0.0013 -0.0186  0.3585 -0.0809 -0.0118
 -0.0002 -0.0020 -0.0809  0.9291  0.0036
 -0.0009 -0.0076 -0.0118  0.0036  0.8799
spin component  2
  0.0299  0.0038  0.0001 -0.0005  0.0009
  0.0038  0.0761  0.0017  0.0001  0.0024
  0.0001  0.0017  0.2014  0.0163  0.0020
 -0.0005  0.0001  0.0163  0.0762 -0.0006
  0.0009  0.0024  0.0020 -0.0006  0.0894
```

```
 total charge
# of ion       s       p       d       f       tot
    1        2.109   6.166   4.484   0.041  12.800
   55        2.140   6.258   4.388   0.061  12.848
   56        2.109   6.167   4.473   0.041  12.791

 magnetization (x)
# of ion       s       p       d       f       tot
    1        0.012   0.016   3.552   0.000   3.581
   55        0.011   0.015   2.890   0.000   2.915
   56        0.012   0.014   3.539   0.000   3.565
```

The two traces add to 4.0359 + 0.4730 = 4.5089 d electrons. The table of charges is a slightly different projection, and has 4.484. A run with the density held has this input, and a self-consistent one ICHARG = 1 in place of 11:

```
ENCUT = 500
LASPH = True
LMAXMIX = 6
EDIFF = 1.12e-06
ISMEAR = 0
SIGMA = 0.1
ISPIN = 2
METAGGA = R2SCAN
LDAU = True
LDAUTYPE = 3
LDAUL = 2 -1 -1 -1 -1 -1 2
LDAUU = 0.1 0.0 0.0 0.0 0.0 0.0 0.0
LDAUJ = 0.1 0.0 0.0 0.0 0.0 0.0 0.0
ISTART = 1
ICHARG = 11
```

With the density held, and LDAUU = 0 and LDAUJ = 0, which should give back the ground state:

```
DAV:   5    -0.541811629068E+03   -0.15556E-07   -0.15521E-07 22620   0.432E-03
DAV:   6    -0.541811629082E+03   -0.13795E-07   -0.13888E-07 22530   0.426E-03
   1 F= -.54181163E+03 E0= -.54179663E+03  d E =-.300039E-01  mag=    21.0000

 total charge
# of ion       s       p       d       f       tot
    1        2.109   6.166   4.484   0.041  12.800
   55        2.140   6.258   4.388   0.061  12.848
   56        2.109   6.167   4.473   0.041  12.791

 magnetization (x)
# of ion       s       p       d       f       tot
    1        0.012   0.016   3.552   0.000   3.580
   55        0.011   0.015   2.890   0.000   2.915
   56        0.012   0.014   3.539   0.000   3.565
```

With the density held, and LDAUU = 0.1 and LDAUJ = 0.1:

```
DAV:   5    -0.542264343681E+03   -0.13388E-06   -0.13394E-06 22620   0.114E-02
DAV:   6    -0.542264343781E+03   -0.99331E-07   -0.99020E-07 22560   0.991E-03
   1 F= -.54226434E+03 E0= -.54225126E+03  d E =-.261577E-01  mag=    21.0000

 total charge
# of ion       s       p       d       f       tot
    1        2.109   6.166   4.520   0.041  12.836
   55        2.140   6.258   4.361   0.061  12.820
   56        2.109   6.167   4.481   0.041  12.799

 magnetization (x)
# of ion       s       p       d       f       tot
    1        0.012   0.016   3.571   0.000   3.599
   55        0.010   0.015   2.863   0.000   2.888
   56        0.012   0.014   3.548   0.000   3.573
```

With the density held, and LDAUU = -0.1 and LDAUJ = -0.1:

```
DAV:   5    -0.541362753533E+03   -0.13236E-06   -0.13229E-06 22620   0.113E-02
DAV:   6    -0.541362753631E+03   -0.97134E-07   -0.97432E-07 22575   0.970E-03
   1 F= -.54136275E+03 E0= -.54134574E+03  d E =-.340314E-01  mag=    21.0000

 total charge
# of ion       s       p       d       f       tot
    1        2.109   6.166   4.443   0.041  12.759
   55        2.140   6.258   4.421   0.061  12.881
   56        2.109   6.167   4.463   0.041  12.781

 magnetization (x)
# of ion       s       p       d       f       tot
    1        0.012   0.016   3.527   0.000   3.555
   55        0.011   0.015   2.923   0.000   2.949
   56        0.012   0.014   3.529   0.000   3.555
```

Self-consistent, with LDAUU = 0.1 and LDAUJ = 0.1:

```
DAV:   9    -0.542262885853E+03    0.47517E-06   -0.73469E-07 23460   0.113E-02    0.142E-03
DAV:  10    -0.542262886377E+03   -0.52409E-06   -0.61053E-07 22155   0.930E-03
   1 F= -.54226289E+03 E0= -.54224800E+03  d E =-.297769E-01  mag=    21.0000

spin component  1
  0.9284  0.0009 -0.0013 -0.0002 -0.0009
  0.0009  0.9403 -0.0185 -0.0020 -0.0074
 -0.0013 -0.0185  0.3603 -0.0807 -0.0120
 -0.0002 -0.0020 -0.0807  0.9292  0.0034
 -0.0009 -0.0074 -0.0120  0.0034  0.8824
spin component  2
  0.0301  0.0038  0.0001 -0.0005  0.0009
  0.0038  0.0766  0.0017  0.0001  0.0024
  0.0001  0.0017  0.2022  0.0163  0.0020
 -0.0005  0.0001  0.0163  0.0766 -0.0006
  0.0009  0.0024  0.0020 -0.0006  0.0898
```

The traces are 4.0406 + 0.4753 = 4.5159.

Self-consistent, with LDAUU = -0.1 and LDAUJ = -0.1:

```
DAV:  10    -0.541361081028E+03    0.14083E-05   -0.41245E-07 22380   0.871E-03    0.733E-04
DAV:  11    -0.541361080902E+03    0.12631E-06   -0.34377E-07 22020   0.699E-03
   1 F= -.54136108E+03 E0= -.54134597E+03  d E =-.302298E-01  mag=    21.0000

spin component  1
  0.9281  0.0009 -0.0013 -0.0002 -0.0010
  0.0009  0.9401 -0.0186 -0.0020 -0.0078
 -0.0013 -0.0186  0.3567 -0.0812 -0.0117
 -0.0002 -0.0020 -0.0812  0.9289  0.0039
 -0.0010 -0.0078 -0.0117  0.0039  0.8774
spin component  2
  0.0297  0.0038  0.0001 -0.0005  0.0009
  0.0038  0.0757  0.0017  0.0001  0.0024
  0.0001  0.0017  0.2006  0.0163  0.0020
 -0.0005  0.0001  0.0163  0.0758 -0.0006
  0.0009  0.0024  0.0020 -0.0006  0.0889
```

The traces are 4.0312 + 0.4707 = 4.5019.

With the density held, and LDAUU = 0.05 and LDAUJ = 0.05:

```
DAV:   5    -0.542037541888E+03   -0.88825E-07   -0.88728E-07 22620   0.102E-02
DAV:   6    -0.542037541956E+03   -0.68176E-07   -0.68483E-07 22545   0.864E-03
   1 F= -.54203754E+03 E0= -.54202351E+03  d E =-.280539E-01  mag=    21.0000

 total charge
# of ion       s       p       d       f       tot
    1        2.109   6.166   4.502   0.041  12.819
   55        2.140   6.258   4.374   0.061  12.833
   56        2.109   6.167   4.477   0.041  12.795

 magnetization (x)
# of ion       s       p       d       f       tot
    1        0.012   0.016   3.562   0.000   3.591
   55        0.011   0.015   2.876   0.000   2.901
   56        0.012   0.014   3.543   0.000   3.569
```

With the density held, and LDAUU = -0.05 and LDAUJ = -0.05:

```
DAV:   5    -0.541586673189E+03   -0.86402E-07   -0.86154E-07 22620   0.102E-02
DAV:   6    -0.541586673255E+03   -0.65957E-07   -0.66250E-07 22560   0.849E-03
   1 F= -.54158667E+03 E0= -.54157067E+03  d E =-.320009E-01  mag=    21.0000

 total charge
# of ion       s       p       d       f       tot
    1        2.109   6.166   4.464   0.041  12.781
   55        2.140   6.258   4.404   0.061  12.864
   56        2.109   6.167   4.468   0.041  12.786

 magnetization (x)
# of ion       s       p       d       f       tot
    1        0.012   0.016   3.541   0.000   3.569
   55        0.011   0.015   2.906   0.000   2.931
   56        0.012   0.014   3.534   0.000   3.560
```

Self-consistent, with LDAUU = 0.05 and LDAUJ = 0.05:

```
DAV:   9    -0.542037171152E+03   -0.23733E-06   -0.66046E-07 22290   0.934E-03    0.136E-03
DAV:  10    -0.542037171356E+03   -0.20344E-06   -0.50657E-07 22050   0.888E-03
   1 F= -.54203717E+03 E0= -.54202223E+03  d E =-.298871E-01  mag=    21.0000

spin component  1
  0.9283  0.0009 -0.0013 -0.0002 -0.0009
  0.0009  0.9402 -0.0185 -0.0020 -0.0075
 -0.0013 -0.0185  0.3594 -0.0808 -0.0119
 -0.0002 -0.0020 -0.0808  0.9292  0.0035
 -0.0009 -0.0075 -0.0119  0.0035  0.8812
spin component  2
  0.0300  0.0038  0.0001 -0.0005  0.0009
  0.0038  0.0763  0.0017  0.0001  0.0024
  0.0001  0.0017  0.2018  0.0163  0.0020
 -0.0005  0.0001  0.0163  0.0764 -0.0006
  0.0009  0.0024  0.0020 -0.0006  0.0896
```

The traces are 4.0383 + 0.4741 = 4.5124.

Self-consistent, with LDAUU = -0.05 and LDAUJ = -0.05:

```
DAV:   9    -0.541586269021E+03   -0.26401E-06   -0.48128E-07 22200   0.952E-03    0.913E-04
DAV:  10    -0.541586268881E+03    0.14005E-06   -0.45995E-07 22005   0.781E-03
   1 F= -.54158627E+03 E0= -.54157121E+03  d E =-.301180E-01  mag=    21.0000

spin component  1
  0.9282  0.0009 -0.0013 -0.0002 -0.0009
  0.0009  0.9401 -0.0186 -0.0020 -0.0077
 -0.0013 -0.0186  0.3576 -0.0811 -0.0118
 -0.0002 -0.0020 -0.0811  0.9290  0.0037
 -0.0009 -0.0077 -0.0118  0.0037  0.8786
spin component  2
  0.0298  0.0038  0.0001 -0.0005  0.0009
  0.0038  0.0759  0.0017  0.0001  0.0024
  0.0001  0.0017  0.2010  0.0163  0.0020
 -0.0005  0.0001  0.0163  0.0760 -0.0006
  0.0009  0.0024  0.0020 -0.0006  0.0891
```

The traces are 4.0335 + 0.4718 = 4.5053.

With the density held, and LDAUU = 0.1 and LDAUJ = -0.1:

```
DAV:   5    -0.542169732289E+03   -0.13319E-06   -0.13317E-06 22620   0.115E-02
DAV:   6    -0.542169732387E+03   -0.98247E-07   -0.98341E-07 22560   0.980E-03
   1 F= -.54216973E+03 E0= -.54215665E+03  d E =-.261577E-01  mag=    21.0000

 total charge
# of ion       s       p       d       f       tot
    1        2.109   6.166   4.503   0.041  12.819
   55        2.140   6.258   4.361   0.061  12.820
   56        2.109   6.168   4.482   0.041  12.800

 magnetization (x)
# of ion       s       p       d       f       tot
    1        0.012   0.016   3.587   0.000   3.616
   55        0.010   0.015   2.863   0.000   2.888
   56        0.012   0.014   3.548   0.000   3.573
```

With the density held, and LDAUU = -0.1 and LDAUJ = 0.1:

```
DAV:   5    -0.541457364926E+03   -0.13306E-06   -0.13306E-06 22620   0.113E-02
DAV:   6    -0.541457365024E+03   -0.98284E-07   -0.98112E-07 22575   0.981E-03
   1 F= -.54145737E+03 E0= -.54144035E+03  d E =-.340314E-01  mag=    21.0000

 total charge
# of ion       s       p       d       f       tot
    1        2.109   6.166   4.459   0.041  12.776
   55        2.140   6.258   4.421   0.061  12.881
   56        2.109   6.167   4.463   0.041  12.781

 magnetization (x)
# of ion       s       p       d       f       tot
    1        0.012   0.016   3.511   0.000   3.539
   55        0.011   0.015   2.923   0.000   2.949
   56        0.012   0.014   3.530   0.000   3.555
```

Self-consistent, with LDAUU = 0.1 and LDAUJ = -0.1:

```
DAV:  10    -0.542169313056E+03   -0.15615E-05   -0.11468E-06 23385   0.114E-02    0.225E-03
DAV:  11    -0.542169313992E+03   -0.93672E-06   -0.71369E-07 22515   0.112E-02
   1 F= -.54216931E+03 E0= -.54215466E+03  d E =-.293000E-01  mag=    21.0000

spin component  1
  0.9286  0.0009 -0.0013 -0.0002 -0.0008
  0.0009  0.9405 -0.0183 -0.0020 -0.0071
 -0.0013 -0.0183  0.3657 -0.0799 -0.0124
 -0.0002 -0.0020 -0.0799  0.9296  0.0029
 -0.0008 -0.0071 -0.0124  0.0029  0.8872
spin component  2
  0.0289  0.0037  0.0001 -0.0005  0.0009
  0.0037  0.0735  0.0017  0.0001  0.0024
  0.0001  0.0017  0.1965  0.0160  0.0020
 -0.0005  0.0001  0.0160  0.0736 -0.0007
  0.0009  0.0024  0.0020 -0.0007  0.0872
```

The traces are 4.0516 + 0.4597 = 4.5113.

Self-consistent, with LDAUU = -0.1 and LDAUJ = 0.1:

```
DAV:  10    -0.541456915438E+03    0.27708E-05   -0.10934E-06 23820   0.131E-02    0.200E-03
DAV:  11    -0.541456914446E+03    0.99248E-06   -0.88317E-07 23220   0.113E-02
   1 F= -.54145691E+03 E0= -.54144154E+03  d E =-.307493E-01  mag=    21.0000

spin component  1
  0.9279  0.0009 -0.0013 -0.0002 -0.0010
  0.0009  0.9399 -0.0188 -0.0020 -0.0082
 -0.0013 -0.0188  0.3513 -0.0820 -0.0113
 -0.0002 -0.0020 -0.0820  0.9286  0.0044
 -0.0010 -0.0082 -0.0113  0.0044  0.8719
spin component  2
  0.0310  0.0039  0.0001 -0.0005  0.0010
  0.0039  0.0789  0.0017  0.0001  0.0025
  0.0001  0.0017  0.2065  0.0166  0.0021
 -0.0005  0.0001  0.0166  0.0789 -0.0006
  0.0010  0.0025  0.0021 -0.0006  0.0917
```

The traces are 4.0196 + 0.4870 = 4.5066.

For shifts of ±0.1 eV, χ₀ = (4.520 − 4.443) / 0.2 = 0.38500 and χ = (4.5159 − 4.5019) / 0.2 = 0.07000 electrons per eV. So U = 1/χ − 1/χ₀ = 14.29 − 2.60 = 11.69 eV, which the rounding of the printed numbers leaves uncertain by 0.13.

The energy falls by Nα + χα²/2, so the last cycles' energies give the same quantities by another road: χ₀ = (2 × (-541.8116291) − (-542.2643438) − (-541.3627536)) / 0.1² = 0.38392, and χ = (2 × (-541.8116286) − (-542.2628864) − (-541.3610809)) / 0.1² = 0.07102. From these U = 11.48 eV.

For shifts of ±0.05 eV, χ₀ = (4.502 − 4.464) / 0.1 = 0.38000 and χ = (4.5124 − 4.5053) / 0.1 = 0.07100 electrons per eV. So U = 1/χ − 1/χ₀ = 14.08 − 2.63 = 11.45 eV, which the rounding of the printed numbers leaves uncertain by 0.26.

The energy falls by Nα + χα²/2, so the last cycles' energies give the same quantities by another road: χ₀ = (2 × (-541.8116291) − (-542.0375420) − (-541.5866733)) / 0.05² = 0.38282, and χ = (2 × (-541.8116286) − (-542.0371714) − (-541.5862689)) / 0.05² = 0.07324. From these U = 11.04 eV.

For Hund's J the two spins are counted apart. With the density held they are half the sum and half the difference of the charge and the moment.

| Run | Lowering of ↑ (eV) | Of ↓ (eV) | ↑ electrons | ↓ electrons |
| --- | --- | --- | --- | --- |
| bare | 0.1 | 0.1 | 4.0455 | 0.4745 |
| bare | -0.1 | -0.1 | 3.9850 | 0.4580 |
| bare | 0.1 | -0.1 | 4.0450 | 0.4580 |
| bare | -0.1 | 0.1 | 3.9850 | 0.4740 |
| screened | 0.1 | 0.1 | 4.0406 | 0.4753 |
| screened | -0.1 | -0.1 | 4.0312 | 0.4707 |
| screened | 0.1 | -0.1 | 4.0516 | 0.4597 |
| screened | -0.1 | 0.1 | 4.0196 | 0.4870 |

Half the sum of the two kinds of shift's slopes is the answer to ↑ alone, and half their difference that to ↓ alone. With a row for each spin that answers and a column for each that is shifted, χ₀ = [[0.3012, 0.0012], [0.0013, 0.0812]] and χ = [[0.1035, -0.0565], [-0.0568, 0.0797]]. Then f = χ⁻¹ − χ₀⁻¹ = [[12.48, 11.24], [11.29, 8.20]] eV, and J = (f↑↓ + f↓↑ − f↑↑ − f↓↓) / 4 = 0.47 eV. With no numerical error f↑↓ and f↓↑ would be equal. That formula weighs the two spins equally. Under opposite shifts they really change by a = 0.1600 and b = -0.1365 per eV, and with those weights J = −((f↑↑ − f↓↑)a + (f↑↓ − f↓↓)b) / (2(a − b)) = 0.38 eV. The latter is the one quoted, and moving the printed numbers at random by their rounding moves it by 0.040 eV.

#### Mn (atom 47), in a cell of 56 atoms

The cell is the primitive one, which puts the shifted atom's nearest image 7.64 Å away, and the k-mesh is 4×4×3. The shifted atom is made a species of its own, so these outputs number the ions anew, with it as ion 1. Of the other Mn, ion 55 lies 5.09 Å from it, ion 56 lies 4.98 Å from it.

The main lines of the ground state's input and its cycles, both from its last start if it needed several, the shell's occupation matrix for each spin, and the charges and moments:

```
ENCUT = 500
LASPH = True
LMAXMIX = 6
EDIFF = 1.12e-06
ISMEAR = 0
SIGMA = 0.1
ISPIN = 2
METAGGA = R2SCAN
LDAU = True
LDAUTYPE = 3
LDAUL = 2 -1 -1 -1 -1 -1 2
LDAUU = 0 0 0 0 0 0 0
LDAUJ = 0 0 0 0 0 0 0
ISTART = 0
ICHARG = 2
```

```
       N       E                     dE             d eps       ncg     rms          rms(c)
DAV:   1     0.112642518765E+05    0.11264E+05   -0.19959E+05 55920   0.604E+03
DAV:   2     0.302289855579E+04   -0.82414E+04   -0.74744E+04 57795   0.164E+03
DAV:   3     0.404314703538E+02   -0.29825E+04   -0.27605E+04 60885   0.792E+02
DAV:   4    -0.652142140271E+03   -0.69257E+03   -0.66379E+03 60855   0.443E+02
DAV:   5    -0.780099924747E+03   -0.12796E+03   -0.12547E+03 62340   0.285E+02
DAV:   6    -0.808034925429E+03   -0.27935E+02   -0.27399E+02 62400   0.127E+02    0.757E+01
DAV:   7    -0.558667293575E+03    0.24937E+03   -0.21919E+02 60000   0.137E+02    0.426E+01
DAV:   8    -0.543795946145E+03    0.14871E+02   -0.74633E+01 62400   0.760E+01    0.296E+01
DAV:   9    -0.541061259991E+03    0.27347E+01   -0.29451E+01 62400   0.542E+01    0.229E+01
DAV:  10    -0.541365988771E+03   -0.30473E+00   -0.81888E+00 62400   0.285E+01    0.173E+01
DAV:  11    -0.541744711633E+03   -0.37872E+00   -0.51378E+00 59910   0.323E+01    0.521E+00
DAV:  12    -0.541832077601E+03   -0.87366E-01   -0.18392E+00 61155   0.136E+01    0.329E+00
DAV:  13    -0.541823829915E+03    0.82477E-02   -0.43045E-01 62400   0.564E+00    0.217E+00
DAV:  14    -0.541832035544E+03   -0.82056E-02   -0.17440E-01 62130   0.557E+00    0.241E+00
DAV:  15    -0.541818194570E+03    0.13841E-01   -0.50771E-02 60510   0.370E+00    0.105E+00
DAV:  16    -0.541811994544E+03    0.62000E-02   -0.19940E-02 62070   0.184E+00    0.459E-01
DAV:  17    -0.541811344037E+03    0.65051E-03   -0.94770E-03 62145   0.995E-01    0.154E-01
DAV:  18    -0.541811784614E+03   -0.44058E-03   -0.32168E-03 61935   0.412E-01    0.170E-01
DAV:  19    -0.541811746599E+03    0.38015E-04   -0.75074E-04 61605   0.347E-01    0.101E-01
DAV:  20    -0.541811678001E+03    0.68598E-04   -0.44873E-04 62055   0.306E-01    0.893E-02
DAV:  21    -0.541811627525E+03    0.50476E-04   -0.24905E-04 62220   0.127E-01    0.473E-02
DAV:  22    -0.541811588853E+03    0.38672E-04   -0.60478E-05 60885   0.967E-02    0.204E-02
DAV:  23    -0.541811586656E+03    0.21969E-05   -0.45883E-05 55140   0.596E-02    0.130E-02
DAV:  24    -0.541811596237E+03   -0.95808E-05   -0.80925E-06 38760   0.375E-02    0.747E-03
DAV:  25    -0.541811607919E+03   -0.11682E-04   -0.63997E-06 38550   0.282E-02    0.376E-03
DAV:  26    -0.541811614945E+03   -0.70263E-05   -0.18005E-06 27645   0.157E-02    0.322E-03
DAV:  27    -0.541811619475E+03   -0.45295E-05   -0.95444E-07 25920   0.116E-02    0.212E-03
DAV:  28    -0.541811621898E+03   -0.24230E-05   -0.61294E-07 25275   0.116E-02    0.959E-04
DAV:  29    -0.541811625468E+03   -0.35703E-05   -0.50905E-07 24660   0.879E-03    0.544E-04
DAV:  30    -0.541811627264E+03   -0.17961E-05   -0.45726E-07 23340   0.870E-03    0.412E-04
DAV:  31    -0.541811627666E+03   -0.40148E-06   -0.36132E-07 22815   0.747E-03
   1 F= -.54181163E+03 E0= -.54179663E+03  d E =-.300050E-01  mag=    21.0000
```

```
spin component  1
  0.8934 -0.0258 -0.0276  0.0178 -0.1493
 -0.0258  0.9033 -0.1437 -0.0159 -0.0555
 -0.0276 -0.1437  0.4342 -0.0826 -0.0041
  0.0178 -0.0159 -0.0826  0.9259  0.0639
 -0.1493 -0.0555 -0.0041  0.0639  0.4998
spin component  2
  0.0885  0.0088  0.0099  0.0023  0.0360
  0.0088  0.1223  0.0371  0.0027  0.0099
  0.0099  0.0371  0.2492  0.0191  0.0113
  0.0023  0.0027  0.0191  0.1112 -0.0097
  0.0360  0.0099  0.0113 -0.0097  0.1878
```

```
 total charge
# of ion       s       p       d       f       tot
    1        2.140   6.258   4.388   0.061  12.848
   55        2.109   6.166   4.484   0.041  12.800
   56        2.109   6.167   4.473   0.041  12.791

 magnetization (x)
# of ion       s       p       d       f       tot
    1        0.011   0.015   2.890   0.000   2.916
   55        0.012   0.016   3.552   0.000   3.580
   56        0.012   0.014   3.539   0.000   3.565
```

The two traces add to 3.6566 + 0.7590 = 4.4156 d electrons. The table of charges is a slightly different projection, and has 4.388. A run with the density held has this input, and a self-consistent one ICHARG = 1 in place of 11:

```
ENCUT = 500
LASPH = True
LMAXMIX = 6
EDIFF = 1.12e-06
ISMEAR = 0
SIGMA = 0.1
ISPIN = 2
METAGGA = R2SCAN
LDAU = True
LDAUTYPE = 3
LDAUL = 2 -1 -1 -1 -1 -1 2
LDAUU = 0.1 0.0 0.0 0.0 0.0 0.0 0.0
LDAUJ = 0.1 0.0 0.0 0.0 0.0 0.0 0.0
ISTART = 1
ICHARG = 11
```

With the density held, and LDAUU = 0 and LDAUJ = 0, which should give back the ground state:

```
DAV:   5    -0.541811628431E+03   -0.19012E-07   -0.18953E-07 22620   0.511E-03
DAV:   6    -0.541811628448E+03   -0.16822E-07   -0.16932E-07 22605   0.482E-03
   1 F= -.54181163E+03 E0= -.54179663E+03  d E =-.300032E-01  mag=    21.0000

 total charge
# of ion       s       p       d       f       tot
    1        2.140   6.258   4.388   0.061  12.848
   55        2.109   6.166   4.484   0.041  12.800
   56        2.109   6.167   4.473   0.041  12.791

 magnetization (x)
# of ion       s       p       d       f       tot
    1        0.011   0.015   2.890   0.000   2.915
   55        0.012   0.016   3.552   0.000   3.580
   56        0.012   0.014   3.539   0.000   3.565
```

With the density held, and LDAUU = 0.1 and LDAUJ = 0.1:

```
DAV:   5    -0.542257589859E+03   -0.11586E-06   -0.11560E-06 22620   0.115E-02
DAV:   6    -0.542257589943E+03   -0.83906E-07   -0.84110E-07 22620   0.975E-03
   1 F= -.54225759E+03 E0= -.54223907E+03  d E =-.370434E-01  mag=    21.0000

 total charge
# of ion       s       p       d       f       tot
    1        2.140   6.258   4.478   0.061  12.937
   55        2.109   6.166   4.451   0.041  12.767
   56        2.109   6.167   4.439   0.041  12.757

 magnetization (x)
# of ion       s       p       d       f       tot
    1        0.011   0.015   2.952   0.000   2.977
   55        0.012   0.016   3.519   0.000   3.547
   56        0.012   0.013   3.505   0.000   3.531
```

With the density held, and LDAUU = -0.1 and LDAUJ = -0.1:

```
DAV:   5    -0.541374033037E+03   -0.12145E-06   -0.12149E-06 22620   0.118E-02
DAV:   6    -0.541374033126E+03   -0.88272E-07   -0.88206E-07 22620   0.100E-02
   1 F= -.54137403E+03 E0= -.54136301E+03  d E =-.220559E-01  mag=    21.0000

 total charge
# of ion       s       p       d       f       tot
    1        2.140   6.258   4.311   0.061  12.771
   55        2.109   6.166   4.511   0.041  12.827
   56        2.109   6.168   4.500   0.041  12.818

 magnetization (x)
# of ion       s       p       d       f       tot
    1        0.010   0.015   2.840   0.000   2.866
   55        0.012   0.016   3.579   0.000   3.607
   56        0.012   0.014   3.566   0.000   3.592
```

Self-consistent, with LDAUU = 0.1 and LDAUJ = 0.1:

```
DAV:   9    -0.542253590622E+03   -0.44057E-05   -0.16400E-06 29790   0.125E-02    0.330E-03
DAV:  10    -0.542253589957E+03    0.66523E-06   -0.63515E-07 25905   0.105E-02
   1 F= -.54225359E+03 E0= -.54223845E+03  d E =-.302763E-01  mag=    21.0000

spin component  1
  0.8938 -0.0257 -0.0277  0.0176 -0.1483
 -0.0257  0.9035 -0.1434 -0.0159 -0.0552
 -0.0277 -0.1434  0.4354 -0.0823 -0.0046
  0.0176 -0.0159 -0.0823  0.9260  0.0634
 -0.1483 -0.0552 -0.0046  0.0634  0.5028
spin component  2
  0.0890  0.0088  0.0099  0.0024  0.0360
  0.0088  0.1229  0.0372  0.0027  0.0099
  0.0099  0.0372  0.2500  0.0192  0.0113
  0.0024  0.0027  0.0192  0.1118 -0.0097
  0.0360  0.0099  0.0113 -0.0097  0.1885
```

The traces are 3.6615 + 0.7622 = 4.4237.

Self-consistent, with LDAUU = -0.1 and LDAUJ = -0.1:

```
DAV:   9    -0.541370468897E+03    0.10561E-05   -0.99819E-07 26820   0.121E-02    0.183E-03
DAV:  10    -0.541370469866E+03   -0.96845E-06   -0.51097E-07 24240   0.885E-03
   1 F= -.54137047E+03 E0= -.54135561E+03  d E =-.297255E-01  mag=    21.0000

spin component  1
  0.8931 -0.0259 -0.0275  0.0179 -0.1503
 -0.0259  0.9032 -0.1440 -0.0160 -0.0557
 -0.0275 -0.1440  0.4329 -0.0829 -0.0037
  0.0179 -0.0160 -0.0829  0.9258  0.0644
 -0.1503 -0.0557 -0.0037  0.0644  0.4967
spin component  2
  0.0881  0.0088  0.0099  0.0023  0.0359
  0.0088  0.1217  0.0371  0.0027  0.0099
  0.0099  0.0371  0.2484  0.0191  0.0112
  0.0023  0.0027  0.0191  0.1107 -0.0097
  0.0359  0.0099  0.0112 -0.0097  0.1872
```

The traces are 3.6517 + 0.7561 = 4.4078.

With the density held, and LDAUU = 0.05 and LDAUJ = 0.05:

```
DAV:   5    -0.542033483892E+03   -0.83011E-07   -0.82975E-07 22620   0.982E-03
DAV:   6    -0.542033483953E+03   -0.61729E-07   -0.61649E-07 22620   0.821E-03
   1 F= -.54203348E+03 E0= -.54201665E+03  d E =-.336683E-01  mag=    21.0000

 total charge
# of ion       s       p       d       f       tot
    1        2.140   6.258   4.431   0.061  12.891
   55        2.109   6.166   4.468   0.041  12.784
   56        2.109   6.167   4.457   0.041  12.775

 magnetization (x)
# of ion       s       p       d       f       tot
    1        0.011   0.015   2.919   0.000   2.945
   55        0.012   0.016   3.536   0.000   3.564
   56        0.012   0.014   3.523   0.000   3.549
```

With the density held, and LDAUU = -0.05 and LDAUJ = -0.05:

```
DAV:   5    -0.541591866904E+03   -0.83979E-07   -0.83951E-07 22620   0.999E-03
DAV:   6    -0.541591866967E+03   -0.62595E-07   -0.62462E-07 22620   0.825E-03
   1 F= -.54159187E+03 E0= -.54157881E+03  d E =-.261163E-01  mag=    21.0000

 total charge
# of ion       s       p       d       f       tot
    1        2.140   6.258   4.348   0.061  12.807
   55        2.109   6.166   4.498   0.041  12.815
   56        2.109   6.168   4.487   0.041  12.805

 magnetization (x)
# of ion       s       p       d       f       tot
    1        0.010   0.015   2.864   0.000   2.889
   55        0.012   0.016   3.566   0.000   3.595
   56        0.012   0.014   3.553   0.000   3.579
```

Self-consistent, with LDAUU = 0.05 and LDAUJ = 0.05:

```
DAV:   9    -0.542032511407E+03   -0.16802E-05   -0.59744E-07 22935   0.982E-03    0.101E-03
DAV:  10    -0.542032511648E+03   -0.24142E-06   -0.48688E-07 22230   0.769E-03
   1 F= -.54203251E+03 E0= -.54201744E+03  d E =-.301480E-01  mag=    21.0000

spin component  1
  0.8936 -0.0257 -0.0276  0.0177 -0.1488
 -0.0257  0.9034 -0.1436 -0.0159 -0.0553
 -0.0276 -0.1436  0.4348 -0.0825 -0.0044
  0.0177 -0.0159 -0.0825  0.9260  0.0636
 -0.1488 -0.0553 -0.0044  0.0636  0.5013
spin component  2
  0.0887  0.0088  0.0099  0.0024  0.0360
  0.0088  0.1226  0.0372  0.0027  0.0099
  0.0099  0.0372  0.2496  0.0192  0.0113
  0.0024  0.0027  0.0192  0.1115 -0.0097
  0.0360  0.0099  0.0113 -0.0097  0.1882
```

The traces are 3.6591 + 0.7606 = 4.4197.

Self-consistent, with LDAUU = -0.05 and LDAUJ = -0.05:

```
DAV:   9    -0.541590951331E+03    0.34202E-06   -0.79780E-07 23520   0.111E-02    0.201E-03
DAV:  10    -0.541590951490E+03   -0.15887E-06   -0.53945E-07 22215   0.954E-03
   1 F= -.54159095E+03 E0= -.54157602E+03  d E =-.298579E-01  mag=    21.0000

spin component  1
  0.8932 -0.0258 -0.0275  0.0178 -0.1498
 -0.0258  0.9032 -0.1439 -0.0159 -0.0556
 -0.0275 -0.1439  0.4335 -0.0828 -0.0039
  0.0178 -0.0159 -0.0828  0.9258  0.0642
 -0.1498 -0.0556 -0.0039  0.0642  0.4982
spin component  2
  0.0883  0.0088  0.0099  0.0023  0.0360
  0.0088  0.1220  0.0371  0.0027  0.0099
  0.0099  0.0371  0.2488  0.0191  0.0113
  0.0023  0.0027  0.0191  0.1110 -0.0097
  0.0360  0.0099  0.0113 -0.0097  0.1875
```

The traces are 3.6539 + 0.7576 = 4.4115.

With the density held, and LDAUU = 0.1 and LDAUJ = -0.1:

```
DAV:   5    -0.542105759808E+03   -0.12039E-06   -0.12050E-06 22620   0.117E-02
DAV:   6    -0.542105759896E+03   -0.88025E-07   -0.87683E-07 22620   0.991E-03
   1 F= -.54210576E+03 E0= -.54208724E+03  d E =-.370434E-01  mag=    21.0000

 total charge
# of ion       s       p       d       f       tot
    1        2.140   6.258   4.450   0.061  12.910
   55        2.109   6.166   4.451   0.041  12.767
   56        2.109   6.167   4.439   0.041  12.757

 magnetization (x)
# of ion       s       p       d       f       tot
    1        0.011   0.015   2.979   0.000   3.005
   55        0.012   0.016   3.519   0.000   3.547
   56        0.012   0.013   3.505   0.000   3.531
```

With the density held, and LDAUU = -0.1 and LDAUJ = 0.1:

```
DAV:   5    -0.541525863088E+03   -0.11646E-06   -0.11659E-06 22620   0.115E-02
DAV:   6    -0.541525863173E+03   -0.84670E-07   -0.84633E-07 22620   0.983E-03
   1 F= -.54152586E+03 E0= -.54151484E+03  d E =-.220559E-01  mag=    21.0000

 total charge
# of ion       s       p       d       f       tot
    1        2.140   6.258   4.339   0.061  12.798
   55        2.109   6.166   4.511   0.041  12.827
   56        2.109   6.168   4.500   0.041  12.818

 magnetization (x)
# of ion       s       p       d       f       tot
    1        0.010   0.015   2.813   0.000   2.838
   55        0.012   0.016   3.579   0.000   3.607
   56        0.012   0.014   3.566   0.000   3.592
```

Self-consistent, with LDAUU = 0.1 and LDAUJ = -0.1:

```
DAV:   9    -0.542104101339E+03   -0.15902E-05   -0.35708E-06 30645   0.294E-02    0.859E-03
DAV:  10    -0.542104100542E+03    0.79742E-06   -0.85264E-06 40515   0.318E-02
   1 F= -.54210410E+03 E0= -.54208833E+03  d E =-.315324E-01  mag=    21.0000

spin component  1
  0.8953 -0.0252 -0.0281  0.0169 -0.1439
 -0.0252  0.9042 -0.1419 -0.0158 -0.0541
 -0.0281 -0.1419  0.4418 -0.0810 -0.0067
  0.0169 -0.0158 -0.0810  0.9268  0.0611
 -0.1439 -0.0541 -0.0067  0.0611  0.5160
spin component  2
  0.0850  0.0086  0.0099  0.0022  0.0352
  0.0086  0.1177  0.0367  0.0026  0.0098
  0.0099  0.0367  0.2424  0.0190  0.0111
  0.0022  0.0026  0.0190  0.1066 -0.0096
  0.0352  0.0098  0.0111 -0.0096  0.1817
```

The traces are 3.6841 + 0.7334 = 4.4175.

Self-consistent, with LDAUU = -0.1 and LDAUJ = 0.1:

```
DAV:  11    -0.541524624370E+03   -0.37832E-05   -0.54354E-06 33255   0.209E-02    0.254E-03
DAV:  12    -0.541524625436E+03   -0.10656E-05   -0.10054E-06 22860   0.134E-02
   1 F= -.54152463E+03 E0= -.54151051E+03  d E =-.282330E-01  mag=    21.0000

spin component  1
  0.8914 -0.0263 -0.0270  0.0187 -0.1549
 -0.0263  0.9023 -0.1456 -0.0160 -0.0569
 -0.0270 -0.1456  0.4263 -0.0843 -0.0014
  0.0187 -0.0160 -0.0843  0.9250  0.0669
 -0.1549 -0.0569 -0.0014  0.0669  0.4828
spin component  2
  0.0922  0.0090  0.0100  0.0025  0.0369
  0.0090  0.1271  0.0376  0.0028  0.0100
  0.0100  0.0376  0.2563  0.0193  0.0114
  0.0025  0.0028  0.0193  0.1161 -0.0099
  0.0369  0.0100  0.0114 -0.0099  0.1945
```

The traces are 3.6278 + 0.7862 = 4.4140.

For shifts of ±0.1 eV, χ₀ = (4.478 − 4.311) / 0.2 = 0.83500 and χ = (4.4237 − 4.4078) / 0.2 = 0.07950 electrons per eV. So U = 1/χ − 1/χ₀ = 12.58 − 1.20 = 11.38 eV, which the rounding of the printed numbers leaves uncertain by 0.10.

The energy falls by Nα + χα²/2, so the last cycles' energies give the same quantities by another road: χ₀ = (2 × (-541.8116284) − (-542.2575899) − (-541.3740331)) / 0.1² = 0.83662, and χ = (2 × (-541.8116277) − (-542.2535900) − (-541.3704699)) / 0.1² = 0.08045. From these U = 11.23 eV.

For shifts of ±0.05 eV, χ₀ = (4.431 − 4.348) / 0.1 = 0.83000 and χ = (4.4197 − 4.4115) / 0.1 = 0.08200 electrons per eV. So U = 1/χ − 1/χ₀ = 12.20 − 1.20 = 10.99 eV, which the rounding of the printed numbers leaves uncertain by 0.19.

The energy falls by Nα + χα²/2, so the last cycles' energies give the same quantities by another road: χ₀ = (2 × (-541.8116284) − (-542.0334840) − (-541.5918670)) / 0.05² = 0.83761, and χ = (2 × (-541.8116277) − (-542.0325116) − (-541.5909515)) / 0.05² = 0.08312. From these U = 10.84 eV.

For Hund's J the two spins are counted apart. With the density held they are half the sum and half the difference of the charge and the moment.

| Run | Lowering of ↑ (eV) | Of ↓ (eV) | ↑ electrons | ↓ electrons |
| --- | --- | --- | --- | --- |
| bare | 0.1 | 0.1 | 3.7150 | 0.7630 |
| bare | -0.1 | -0.1 | 3.5755 | 0.7355 |
| bare | 0.1 | -0.1 | 3.7145 | 0.7355 |
| bare | -0.1 | 0.1 | 3.5760 | 0.7630 |
| screened | 0.1 | 0.1 | 3.6615 | 0.7622 |
| screened | -0.1 | -0.1 | 3.6517 | 0.7561 |
| screened | 0.1 | -0.1 | 3.6841 | 0.7334 |
| screened | -0.1 | 0.1 | 3.6278 | 0.7862 |

Half the sum of the two kinds of shift's slopes is the answer to ↑ alone, and half their difference that to ↓ alone. With a row for each spin that answers and a column for each that is shifted, χ₀ = [[0.6950, 0.0025], [0.0000, 0.1375]] and χ = [[0.1653, -0.1162], [-0.1167, 0.1472]]. Then f = χ⁻¹ − χ₀⁻¹ = [[12.24, 10.83], [10.85, 8.08]] eV, and J = (f↑↓ + f↓↑ − f↑↑ − f↓↓) / 4 = 0.34 eV. With no numerical error f↑↓ and f↓↑ would be equal. That formula weighs the two spins equally. Under opposite shifts they really change by a = 0.2815 and b = -0.2640 per eV, and with those weights J = −((f↑↑ − f↓↑)a + (f↑↓ − f↓↓)b) / (2(a − b)) = 0.30 eV. The latter is the one quoted, and moving the printed numbers at random by their rounding moves it by 0.014 eV.

#### Fe (atom 50), in a cell of 56 atoms

The cell is the primitive one, which puts the shifted atom's nearest image 7.64 Å away, and the k-mesh is 4×4×3. The shifted atom is made a species of its own, so these outputs number the ions anew, with it as ion 1. Of the other Fe, ion 56 lies 3.82 Å from it.

The main lines of the ground state's input and its cycles, both from its last start if it needed several, the shell's occupation matrix for each spin, and the charges and moments:

```
ENCUT = 500
LASPH = True
LMAXMIX = 6
EDIFF = 1.12e-06
ISMEAR = 0
SIGMA = 0.1
ISPIN = 2
METAGGA = R2SCAN
LDAU = True
LDAUTYPE = 3
LDAUL = 2 -1 -1 -1 -1 -1 2
LDAUU = 0 0 0 0 0 0 0
LDAUJ = 0 0 0 0 0 0 0
ISTART = 0
ICHARG = 2
```

```
       N       E                     dE             d eps       ncg     rms          rms(c)
DAV:   1     0.112625881359E+05    0.11263E+05   -0.19963E+05 55935   0.604E+03
DAV:   2     0.302678578059E+04   -0.82358E+04   -0.74642E+04 57810   0.164E+03
DAV:   3     0.410230338380E+02   -0.29858E+04   -0.27640E+04 60975   0.792E+02
DAV:   4    -0.652323786886E+03   -0.69335E+03   -0.66472E+03 60870   0.444E+02
DAV:   5    -0.779892019134E+03   -0.12757E+03   -0.12505E+03 62280   0.285E+02
DAV:   6    -0.807988486066E+03   -0.28096E+02   -0.27560E+02 62400   0.128E+02    0.757E+01
DAV:   7    -0.558690698061E+03    0.24930E+03   -0.21700E+02 60000   0.137E+02    0.425E+01
DAV:   8    -0.543754937141E+03    0.14936E+02   -0.74061E+01 62400   0.761E+01    0.296E+01
DAV:   9    -0.541044556659E+03    0.27104E+01   -0.29686E+01 62400   0.544E+01    0.228E+01
DAV:  10    -0.541368304864E+03   -0.32375E+00   -0.81662E+00 62400   0.284E+01    0.173E+01
DAV:  11    -0.541747378743E+03   -0.37907E+00   -0.51121E+00 59925   0.321E+01    0.530E+00
DAV:  12    -0.541833854274E+03   -0.86476E-01   -0.18355E+00 60885   0.140E+01    0.339E+00
DAV:  13    -0.541825101145E+03    0.87531E-02   -0.45039E-01 62400   0.582E+00    0.232E+00
DAV:  14    -0.541828125519E+03   -0.30244E-02   -0.17322E-01 62220   0.523E+00    0.224E+00
DAV:  15    -0.541818389292E+03    0.97362E-02   -0.50149E-02 60465   0.353E+00    0.103E+00
DAV:  16    -0.541812044287E+03    0.63450E-02   -0.21376E-02 61920   0.198E+00    0.481E-01
DAV:  17    -0.541811395764E+03    0.64852E-03   -0.98078E-03 61815   0.990E-01    0.145E-01
DAV:  18    -0.541811773728E+03   -0.37796E-03   -0.30486E-03 62205   0.413E-01    0.161E-01
DAV:  19    -0.541811743301E+03    0.30427E-04   -0.79023E-04 61725   0.331E-01    0.126E-01
DAV:  20    -0.541811666441E+03    0.76860E-04   -0.49493E-04 61800   0.331E-01    0.828E-02
DAV:  21    -0.541811642985E+03    0.23456E-04   -0.27004E-04 62190   0.115E-01    0.772E-02
DAV:  22    -0.541811591150E+03    0.51835E-04   -0.58380E-05 60885   0.127E-01    0.245E-02
DAV:  23    -0.541811588543E+03    0.26068E-05   -0.48256E-05 55830   0.562E-02    0.183E-02
DAV:  24    -0.541811591718E+03   -0.31748E-05   -0.89299E-06 39720   0.401E-02    0.980E-03
DAV:  25    -0.541811606954E+03   -0.15236E-04   -0.82345E-06 40815   0.287E-02    0.382E-03
DAV:  26    -0.541811614987E+03   -0.80326E-05   -0.23945E-06 29145   0.160E-02    0.356E-03
DAV:  27    -0.541811619763E+03   -0.47757E-05   -0.88244E-07 25905   0.113E-02    0.178E-03
DAV:  28    -0.541811622835E+03   -0.30725E-05   -0.60890E-07 25260   0.104E-02    0.871E-04
DAV:  29    -0.541811625980E+03   -0.31446E-05   -0.47427E-07 24615   0.871E-03    0.501E-04
DAV:  30    -0.541811627582E+03   -0.16027E-05   -0.40230E-07 23415   0.794E-03    0.315E-04
DAV:  31    -0.541811628185E+03   -0.60252E-06   -0.32997E-07 22845   0.709E-03
   1 F= -.54181163E+03 E0= -.54179663E+03  d E =-.300038E-01  mag=    21.0000
```

```
spin component  1
  0.9532  0.0006  0.0001 -0.0009  0.0072
  0.0006  0.9515  0.0037  0.0002  0.0031
  0.0001  0.0037  0.9742  0.0024  0.0004
 -0.0009  0.0002  0.0024  0.9513 -0.0029
  0.0072  0.0031  0.0004 -0.0029  0.9790
spin component  2
  0.0742  0.0005  0.0019 -0.0011  0.0168
  0.0005  0.0683  0.0104 -0.0001  0.0089
  0.0019  0.0104  0.1505  0.0059  0.0069
 -0.0011 -0.0001  0.0059  0.0662 -0.0056
  0.0168  0.0089  0.0069 -0.0056  0.1606
```

```
 total charge
# of ion       s       p       d       f       tot
    1        2.120   6.367   5.308   0.028  13.823
   56        2.121   6.372   5.306   0.029  13.827

 magnetization (x)
# of ion       s       p       d       f       tot
    1        0.014   0.015   4.282   0.000   4.310
   56        0.014   0.013   4.279   0.000   4.305
```

The two traces add to 4.8092 + 0.5198 = 5.3290 d electrons. The table of charges is a slightly different projection, and has 5.308. A run with the density held has this input, and a self-consistent one ICHARG = 1 in place of 11:

```
ENCUT = 500
LASPH = True
LMAXMIX = 6
EDIFF = 1.12e-06
ISMEAR = 0
SIGMA = 0.1
ISPIN = 2
METAGGA = R2SCAN
LDAU = True
LDAUTYPE = 3
LDAUL = 2 -1 -1 -1 -1 -1 2
LDAUU = 0.1 0.0 0.0 0.0 0.0 0.0 0.0
LDAUJ = 0.1 0.0 0.0 0.0 0.0 0.0 0.0
ISTART = 1
ICHARG = 11
```

With the density held, and LDAUU = 0 and LDAUJ = 0, which should give back the ground state:

```
DAV:   5    -0.541811628856E+03   -0.16815E-07   -0.16767E-07 22620   0.474E-03
DAV:   6    -0.541811628871E+03   -0.15054E-07   -0.14915E-07 22620   0.457E-03
   1 F= -.54181163E+03 E0= -.54179663E+03  d E =-.300029E-01  mag=    21.0000

 total charge
# of ion       s       p       d       f       tot
    1        2.120   6.367   5.308   0.028  13.823
   56        2.121   6.372   5.306   0.029  13.827

 magnetization (x)
# of ion       s       p       d       f       tot
    1        0.014   0.015   4.282   0.000   4.310
   56        0.014   0.013   4.279   0.000   4.305
```

With the density held, and LDAUU = 0.1 and LDAUJ = 0.1:

```
DAV:   5    -0.542345213091E+03   -0.89407E-07   -0.89513E-07 22620   0.106E-02
DAV:   6    -0.542345213157E+03   -0.65847E-07   -0.65523E-07 22620   0.822E-03
   1 F= -.54234521E+03 E0= -.54233021E+03  d E =-.300158E-01  mag=    21.0000

 total charge
# of ion       s       p       d       f       tot
    1        2.120   6.367   5.322   0.028  13.837
   56        2.121   6.372   5.305   0.029  13.827

 magnetization (x)
# of ion       s       p       d       f       tot
    1        0.014   0.015   4.271   0.000   4.300
   56        0.014   0.013   4.279   0.000   4.306
```

With the density held, and LDAUU = -0.1 and LDAUJ = -0.1:

```
DAV:   5    -0.541279375980E+03   -0.89458E-07   -0.89433E-07 22680   0.106E-02
DAV:   6    -0.541279376046E+03   -0.66168E-07   -0.66040E-07 22620   0.826E-03
   1 F= -.54127938E+03 E0= -.54126438E+03  d E =-.299893E-01  mag=    21.0000

 total charge
# of ion       s       p       d       f       tot
    1        2.120   6.367   5.295   0.028  13.810
   56        2.121   6.372   5.306   0.029  13.828

 magnetization (x)
# of ion       s       p       d       f       tot
    1        0.014   0.015   4.292   0.000   4.320
   56        0.014   0.013   4.279   0.000   4.305
```

Self-consistent, with LDAUU = 0.1 and LDAUJ = 0.1:

```
DAV:   9    -0.542344894462E+03   -0.10954E-05   -0.61513E-07 23295   0.924E-03    0.129E-03
DAV:  10    -0.542344893759E+03    0.70237E-06   -0.35021E-07 22620   0.679E-03
   1 F= -.54234489E+03 E0= -.54232990E+03  d E =-.299968E-01  mag=    21.0000

spin component  1
  0.9533  0.0006  0.0001 -0.0009  0.0072
  0.0006  0.9516  0.0037  0.0002  0.0031
  0.0001  0.0037  0.9743  0.0024  0.0004
 -0.0009  0.0002  0.0024  0.9514 -0.0029
  0.0072  0.0031  0.0004 -0.0029  0.9791
spin component  2
  0.0752  0.0005  0.0019 -0.0011  0.0169
  0.0005  0.0692  0.0104 -0.0001  0.0090
  0.0019  0.0104  0.1519  0.0059  0.0070
 -0.0011 -0.0001  0.0059  0.0671 -0.0056
  0.0169  0.0090  0.0070 -0.0056  0.1621
```

The traces are 4.8097 + 0.5255 = 5.3352.

Self-consistent, with LDAUU = -0.1 and LDAUJ = -0.1:

```
DAV:   9    -0.541278965643E+03    0.72747E-06   -0.61643E-07 23085   0.836E-03    0.118E-03
DAV:  10    -0.541278966543E+03   -0.89984E-06   -0.35282E-07 22620   0.727E-03
   1 F= -.54127897E+03 E0= -.54126396E+03  d E =-.300088E-01  mag=    21.0000

spin component  1
  0.9531  0.0006  0.0001 -0.0009  0.0072
  0.0006  0.9514  0.0037  0.0001  0.0031
  0.0001  0.0037  0.9741  0.0024  0.0004
 -0.0009  0.0001  0.0024  0.9513 -0.0029
  0.0072  0.0031  0.0004 -0.0029  0.9790
spin component  2
  0.0733  0.0005  0.0018 -0.0011  0.0168
  0.0005  0.0674  0.0104 -0.0001  0.0089
  0.0018  0.0104  0.1491  0.0059  0.0069
 -0.0011 -0.0001  0.0059  0.0653 -0.0056
  0.0168  0.0089  0.0069 -0.0056  0.1592
```

The traces are 4.8089 + 0.5143 = 5.3232.

With the density held, and LDAUU = 0.05 and LDAUJ = 0.05:

```
DAV:   5    -0.542078251760E+03   -0.92034E-07   -0.92163E-07 22620   0.110E-02
DAV:   6    -0.542078251831E+03   -0.70409E-07   -0.70154E-07 22620   0.825E-03
   1 F= -.54207825E+03 E0= -.54206325E+03  d E =-.300094E-01  mag=    21.0000

 total charge
# of ion       s       p       d       f       tot
    1        2.120   6.367   5.315   0.028  13.830
   56        2.121   6.372   5.306   0.029  13.827

 magnetization (x)
# of ion       s       p       d       f       tot
    1        0.014   0.015   4.276   0.000   4.305
   56        0.014   0.013   4.279   0.000   4.306
```

With the density held, and LDAUU = -0.05 and LDAUJ = -0.05:

```
DAV:   5    -0.541545338229E+03   -0.90760E-07   -0.90967E-07 22620   0.108E-02
DAV:   6    -0.541545338299E+03   -0.69835E-07   -0.69374E-07 22620   0.829E-03
   1 F= -.54154534E+03 E0= -.54153034E+03  d E =-.299962E-01  mag=    21.0000

 total charge
# of ion       s       p       d       f       tot
    1        2.120   6.367   5.302   0.028  13.817
   56        2.121   6.372   5.306   0.029  13.827

 magnetization (x)
# of ion       s       p       d       f       tot
    1        0.014   0.015   4.287   0.000   4.315
   56        0.014   0.013   4.279   0.000   4.305
```

Self-consistent, with LDAUU = 0.05 and LDAUJ = 0.05:

```
DAV:   9    -0.542078186750E+03   -0.11196E-06   -0.45105E-07 22620   0.834E-03    0.895E-04
DAV:  10    -0.542078186759E+03   -0.86875E-08   -0.36881E-07 22620   0.684E-03
   1 F= -.54207819E+03 E0= -.54206319E+03  d E =-.300002E-01  mag=    21.0000

spin component  1
  0.9532  0.0006  0.0001 -0.0009  0.0072
  0.0006  0.9516  0.0037  0.0002  0.0031
  0.0001  0.0037  0.9742  0.0024  0.0004
 -0.0009  0.0002  0.0024  0.9514 -0.0029
  0.0072  0.0031  0.0004 -0.0029  0.9791
spin component  2
  0.0747  0.0005  0.0019 -0.0011  0.0168
  0.0005  0.0687  0.0104 -0.0001  0.0090
  0.0019  0.0104  0.1512  0.0059  0.0069
 -0.0011 -0.0001  0.0059  0.0666 -0.0056
  0.0168  0.0090  0.0069 -0.0056  0.1614
```

The traces are 4.8095 + 0.5226 = 5.3321.

Self-consistent, with LDAUU = -0.05 and LDAUJ = -0.05:

```
DAV:   9    -0.541545226601E+03    0.37449E-07   -0.45020E-07 22620   0.832E-03    0.915E-04
DAV:  10    -0.541545226740E+03   -0.13912E-06   -0.37212E-07 22800   0.692E-03
   1 F= -.54154523E+03 E0= -.54153022E+03  d E =-.300056E-01  mag=    21.0000

spin component  1
  0.9531  0.0006  0.0001 -0.0009  0.0072
  0.0006  0.9515  0.0037  0.0002  0.0031
  0.0001  0.0037  0.9741  0.0024  0.0004
 -0.0009  0.0002  0.0024  0.9513 -0.0029
  0.0072  0.0031  0.0004 -0.0029  0.9790
spin component  2
  0.0738  0.0005  0.0018 -0.0011  0.0168
  0.0005  0.0679  0.0104 -0.0001  0.0089
  0.0018  0.0104  0.1498  0.0059  0.0069
 -0.0011 -0.0001  0.0059  0.0657 -0.0056
  0.0168  0.0089  0.0069 -0.0056  0.1599
```

The traces are 4.8090 + 0.5171 = 5.3261.

With the density held, and LDAUU = 0.1 and LDAUJ = -0.1:

```
DAV:   5    -0.542241233439E+03   -0.89785E-07   -0.89826E-07 22680   0.106E-02
DAV:   6    -0.542241233505E+03   -0.66029E-07   -0.65758E-07 22620   0.823E-03
   1 F= -.54224123E+03 E0= -.54222623E+03  d E =-.300158E-01  mag=    21.0000

 total charge
# of ion       s       p       d       f       tot
    1        2.120   6.367   5.298   0.028  13.813
   56        2.121   6.372   5.306   0.029  13.828

 magnetization (x)
# of ion       s       p       d       f       tot
    1        0.014   0.015   4.295   0.000   4.323
   56        0.014   0.013   4.279   0.000   4.305
```

With the density held, and LDAUU = -0.1 and LDAUJ = 0.1:

```
DAV:   5    -0.541383355632E+03   -0.89080E-07   -0.89120E-07 22620   0.106E-02
DAV:   6    -0.541383355698E+03   -0.65695E-07   -0.65804E-07 22620   0.824E-03
   1 F= -.54138336E+03 E0= -.54136836E+03  d E =-.299893E-01  mag=    21.0000

 total charge
# of ion       s       p       d       f       tot
    1        2.120   6.367   5.319   0.028  13.834
   56        2.121   6.372   5.305   0.029  13.827

 magnetization (x)
# of ion       s       p       d       f       tot
    1        0.014   0.015   4.268   0.000   4.297
   56        0.014   0.013   4.279   0.000   4.306
```

Self-consistent, with LDAUU = 0.1 and LDAUJ = -0.1:

```
DAV:  10    -0.542240994393E+03   -0.17813E-05   -0.29220E-07 22620   0.640E-03    0.682E-04
DAV:  11    -0.542240994877E+03   -0.48401E-06   -0.19369E-07 22620   0.542E-03
   1 F= -.54224099E+03 E0= -.54222598E+03  d E =-.300222E-01  mag=    21.0000

spin component  1
  0.9536  0.0006  0.0001 -0.0009  0.0072
  0.0006  0.9520  0.0037  0.0002  0.0030
  0.0001  0.0037  0.9747  0.0024  0.0004
 -0.0009  0.0002  0.0024  0.9518 -0.0029
  0.0072  0.0030  0.0004 -0.0029  0.9794
spin component  2
  0.0730  0.0005  0.0018 -0.0011  0.0168
  0.0005  0.0671  0.0104 -0.0001  0.0089
  0.0018  0.0104  0.1486  0.0059  0.0068
 -0.0011 -0.0001  0.0059  0.0650 -0.0056
  0.0168  0.0089  0.0068 -0.0056  0.1587
```

The traces are 4.8115 + 0.5124 = 5.3239.

Self-consistent, with LDAUU = -0.1 and LDAUJ = 0.1:

```
DAV:  10    -0.541383258468E+03    0.15602E-05   -0.29381E-07 22620   0.672E-03    0.688E-04
DAV:  11    -0.541383258165E+03    0.30320E-06   -0.19447E-07 22605   0.566E-03
   1 F= -.54138326E+03 E0= -.54136827E+03  d E =-.299821E-01  mag=    21.0000

spin component  1
  0.9527  0.0006  0.0001 -0.0009  0.0072
  0.0006  0.9510  0.0037  0.0001  0.0031
  0.0001  0.0037  0.9737  0.0024  0.0004
 -0.0009  0.0001  0.0024  0.9509 -0.0029
  0.0072  0.0031  0.0004 -0.0029  0.9787
spin component  2
  0.0755  0.0005  0.0019 -0.0011  0.0169
  0.0005  0.0695  0.0104 -0.0001  0.0090
  0.0019  0.0104  0.1524  0.0059  0.0070
 -0.0011 -0.0001  0.0059  0.0674 -0.0056
  0.0169  0.0090  0.0070 -0.0056  0.1626
```

The traces are 4.8070 + 0.5274 = 5.3344.

For shifts of ±0.1 eV, χ₀ = (5.322 − 5.295) / 0.2 = 0.13500 and χ = (5.3352 − 5.3232) / 0.2 = 0.06000 electrons per eV. So U = 1/χ − 1/χ₀ = 16.67 − 7.41 = 9.26 eV, which the rounding of the printed numbers leaves uncertain by 0.21.

The energy falls by Nα + χα²/2, so the last cycles' energies give the same quantities by another road: χ₀ = (2 × (-541.8116289) − (-542.3452132) − (-541.2793760)) / 0.1² = 0.13315, and χ = (2 × (-541.8116282) − (-542.3448938) − (-541.2789665)) / 0.1² = 0.06039. From these U = 9.05 eV.

For shifts of ±0.05 eV, χ₀ = (5.315 − 5.302) / 0.1 = 0.13000 and χ = (5.3321 − 5.3261) / 0.1 = 0.06000 electrons per eV. So U = 1/χ − 1/χ₀ = 16.67 − 7.69 = 8.97 eV, which the rounding of the printed numbers leaves uncertain by 0.43.

The energy falls by Nα + χα²/2, so the last cycles' energies give the same quantities by another road: χ₀ = (2 × (-541.8116289) − (-542.0782518) − (-541.5453383)) / 0.05² = 0.13296, and χ = (2 × (-541.8116282) − (-542.0781868) − (-541.5452267)) / 0.05² = 0.06285. From these U = 8.39 eV.

For Hund's J the two spins are counted apart. With the density held they are half the sum and half the difference of the charge and the moment.

| Run | Lowering of ↑ (eV) | Of ↓ (eV) | ↑ electrons | ↓ electrons |
| --- | --- | --- | --- | --- |
| bare | 0.1 | 0.1 | 4.7965 | 0.5255 |
| bare | -0.1 | -0.1 | 4.7935 | 0.5015 |
| bare | 0.1 | -0.1 | 4.7965 | 0.5015 |
| bare | -0.1 | 0.1 | 4.7935 | 0.5255 |
| screened | 0.1 | 0.1 | 4.8097 | 0.5255 |
| screened | -0.1 | -0.1 | 4.8089 | 0.5143 |
| screened | 0.1 | -0.1 | 4.8115 | 0.5124 |
| screened | -0.1 | 0.1 | 4.8070 | 0.5274 |

Half the sum of the two kinds of shift's slopes is the answer to ↑ alone, and half their difference that to ↓ alone. With a row for each spin that answers and a column for each that is shifted, χ₀ = [[0.0150, 0.0000], [0.0000, 0.1200]] and χ = [[0.0132, -0.0092], [-0.0095, 0.0655]]. Moving the printed numbers at random by their rounding moves J by more than 0.3 eV, so these matrices give none.

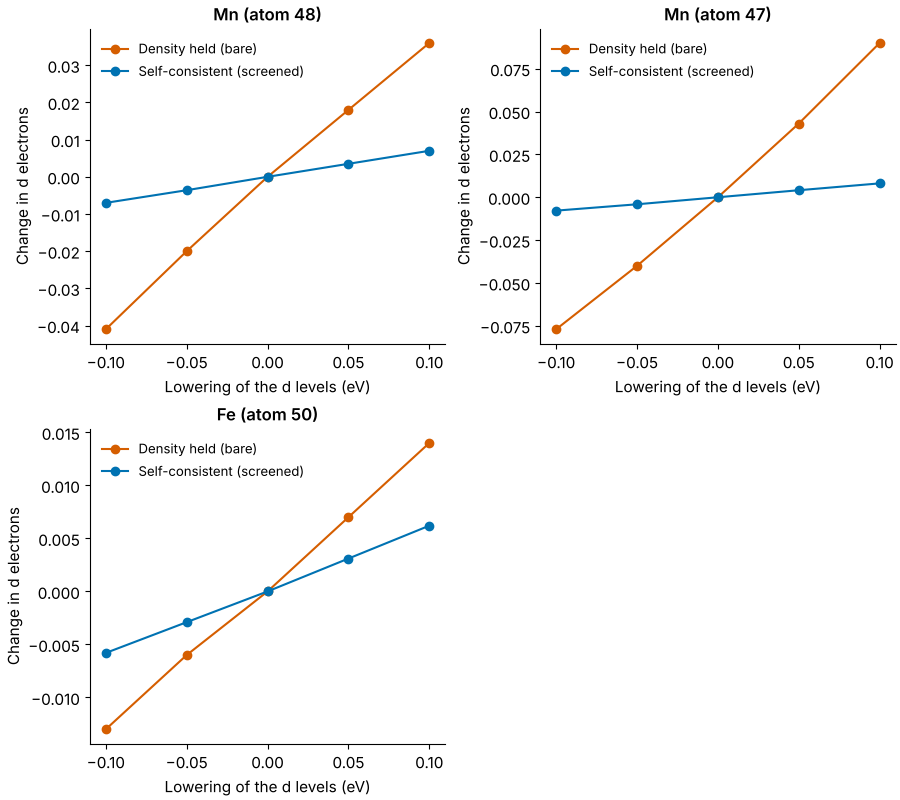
The electrons that one atom's shell gains as its levels are lowered, in the cell of 56 atoms. U is the inverse slope of the screened line less that of the bare one.

#### Results of the linear response

Mn (atom 48) has U = 11.69 eV in the cell of 56 atoms, from the counts. Its errors are 0.13 eV from the printed digits, 0.21 eV from the difference between counts and energies, 0.44 eV from halving the shift (by the energies), or 0.50 eV in quadrature. Its J is 0.38 ± 0.09 eV, with 0.04 from the printed digits, 0.08 from the weighting of the spins.

Mn (atom 47) has U = 11.38 eV in the cell of 56 atoms, from the counts. Its errors are 0.10 eV from the printed digits, 0.15 eV from the difference between counts and energies, 0.40 eV from halving the shift (by the energies), or 0.44 eV in quadrature. Its J is 0.30 ± 0.04 eV, with 0.01 from the printed digits, 0.03 from the weighting of the spins.

Fe (atom 50) has U = 9.05 eV in the cell of 56 atoms, from the energies, since the counts have too few digits. Its errors are 0.21 eV from the difference between counts and energies, 0.66 eV from halving the shift (by the energies), or 0.69 eV in quadrature.

### The U that is adopted

All of this crystal's polymorphs share one U for each element, so that their results can be compared. It was fixed on polymorph F1, and is rounded to 0.1 eV. Each of Mn and Fe takes the lowest U that gives half of HSE06's gap, which by convention is the least that a shell is given.

| Element | U (eV) | Fixed by |
| --- | --- | --- |
| Mn | 4.0 | half of HSE06's gap |
| Fe | 4.0 | half of HSE06's gap |

### Wall times of this state's scan and responses

```
VASP, r²SCAN+U at U = 4 eV, begun from free atoms: 56 atoms, 2×2×1 k-mesh, 511 s with any restarts, on 60 CPU cores
VASP, r²SCAN+U at U = 2 eV, begun from another U's orbitals: 56 atoms, 2×2×1 k-mesh, 256 s with any restarts, on 60 CPU cores
VASP, r²SCAN+U at U = 0 eV, begun from another U's orbitals: 56 atoms, 2×2×1 k-mesh, 436 s with any restarts, on 60 CPU cores
VASP, r²SCAN+U at U = 6 eV, begun from another U's orbitals: 56 atoms, 2×2×1 k-mesh, 266 s with any restarts, on 60 CPU cores
VASP, r²SCAN+U at U = 8 eV, begun from another U's orbitals: 56 atoms, 2×2×1 k-mesh, 293 s with any restarts, on 60 CPU cores
VASP, r²SCAN+U at U = 10 eV, begun from another U's orbitals: 56 atoms, 2×2×1 k-mesh, 313 s with any restarts, on 60 CPU cores
VASP, HSE06, begun from r²SCAN+U's orbitals: 56 atoms, 2×2×1 k-mesh, 3317 s with any restarts, on up to 60 CPU cores
VASP, r²SCAN's ground state, from free atoms: 56 atoms, 4×4×3 k-mesh, 4977 s with any restarts, on 60 CPU cores
VASP, r²SCAN, with the density held, after a shift of 0 eV on atom 48: 56 atoms, 4×4×3 k-mesh, 605 s with any restarts, on 60 CPU cores
VASP, r²SCAN, with the density held, after a shift of 0.1 eV on atom 48: 56 atoms, 4×4×3 k-mesh, 779 s with any restarts, on 60 CPU cores
VASP, r²SCAN, with the density held, after a shift of -0.1 eV on atom 48: 56 atoms, 4×4×3 k-mesh, 696 s with any restarts, on 60 CPU cores
VASP, r²SCAN, self-consistent, after a shift of 0.1 eV on atom 48: 56 atoms, 4×4×3 k-mesh, 1548 s with any restarts, on 60 CPU cores
VASP, r²SCAN, self-consistent, after a shift of -0.1 eV on atom 48: 56 atoms, 4×4×3 k-mesh, 1659 s with any restarts, on 60 CPU cores
VASP, r²SCAN, with the density held, after a shift of 0.05 eV on atom 48: 56 atoms, 4×4×3 k-mesh, 816 s with any restarts, on 60 CPU cores
VASP, r²SCAN, with the density held, after a shift of -0.05 eV on atom 48: 56 atoms, 4×4×3 k-mesh, 647 s with any restarts, on 60 CPU cores
VASP, r²SCAN, self-consistent, after a shift of 0.05 eV on atom 48: 56 atoms, 4×4×3 k-mesh, 1432 s with any restarts, on 60 CPU cores
VASP, r²SCAN, self-consistent, after a shift of -0.05 eV on atom 48: 56 atoms, 4×4×3 k-mesh, 1351 s with any restarts, on 60 CPU cores
VASP, r²SCAN, with the density held, after opposite shifts of 0.1 eV on atom 48: 56 atoms, 4×4×3 k-mesh, 686 s with any restarts, on 60 CPU cores
VASP, r²SCAN, with the density held, after opposite shifts of -0.1 eV on atom 48: 56 atoms, 4×4×3 k-mesh, 669 s with any restarts, on 60 CPU cores
VASP, r²SCAN, self-consistent, after opposite shifts of 0.1 eV on atom 48: 56 atoms, 4×4×3 k-mesh, 1594 s with any restarts, on 60 CPU cores
VASP, r²SCAN, self-consistent, after opposite shifts of -0.1 eV on atom 48: 56 atoms, 4×4×3 k-mesh, 1680 s with any restarts, on 60 CPU cores
VASP, r²SCAN's ground state, from free atoms: 56 atoms, 4×4×3 k-mesh, 3425 s with any restarts, on 60 CPU cores
VASP, r²SCAN, with the density held, after a shift of 0 eV on atom 47: 56 atoms, 4×4×3 k-mesh, 474 s with any restarts, on 60 CPU cores
VASP, r²SCAN, with the density held, after a shift of 0.1 eV on atom 47: 56 atoms, 4×4×3 k-mesh, 469 s with any restarts, on 60 CPU cores
VASP, r²SCAN, with the density held, after a shift of -0.1 eV on atom 47: 56 atoms, 4×4×3 k-mesh, 573 s with any restarts, on 60 CPU cores
VASP, r²SCAN, self-consistent, after a shift of 0.1 eV on atom 47: 56 atoms, 4×4×3 k-mesh, 1192 s with any restarts, on 60 CPU cores
VASP, r²SCAN, self-consistent, after a shift of -0.1 eV on atom 47: 56 atoms, 4×4×3 k-mesh, 1180 s with any restarts, on 60 CPU cores
VASP, r²SCAN, with the density held, after a shift of 0.05 eV on atom 47: 56 atoms, 4×4×3 k-mesh, 564 s with any restarts, on 60 CPU cores
VASP, r²SCAN, with the density held, after a shift of -0.05 eV on atom 47: 56 atoms, 4×4×3 k-mesh, 590 s with any restarts, on 60 CPU cores
VASP, r²SCAN, self-consistent, after a shift of 0.05 eV on atom 47: 56 atoms, 4×4×3 k-mesh, 1325 s with any restarts, on 60 CPU cores
VASP, r²SCAN, self-consistent, after a shift of -0.05 eV on atom 47: 56 atoms, 4×4×3 k-mesh, 1257 s with any restarts, on 60 CPU cores
VASP, r²SCAN, with the density held, after opposite shifts of 0.1 eV on atom 47: 56 atoms, 4×4×3 k-mesh, 643 s with any restarts, on 60 CPU cores
VASP, r²SCAN, with the density held, after opposite shifts of -0.1 eV on atom 47: 56 atoms, 4×4×3 k-mesh, 647 s with any restarts, on 60 CPU cores
VASP, r²SCAN, self-consistent, after opposite shifts of 0.1 eV on atom 47: 56 atoms, 4×4×3 k-mesh, 1511 s with any restarts, on 60 CPU cores
VASP, r²SCAN, self-consistent, after opposite shifts of -0.1 eV on atom 47: 56 atoms, 4×4×3 k-mesh, 1554 s with any restarts, on 60 CPU cores
VASP, r²SCAN's ground state, from free atoms: 56 atoms, 4×4×3 k-mesh, 5265 s with any restarts, on 60 CPU cores
VASP, r²SCAN, with the density held, after a shift of 0 eV on atom 50: 56 atoms, 4×4×3 k-mesh, 510 s with any restarts, on 60 CPU cores
VASP, r²SCAN, with the density held, after a shift of 0.1 eV on atom 50: 56 atoms, 4×4×3 k-mesh, 517 s with any restarts, on 60 CPU cores
VASP, r²SCAN, with the density held, after a shift of -0.1 eV on atom 50: 56 atoms, 4×4×3 k-mesh, 500 s with any restarts, on 60 CPU cores
VASP, r²SCAN, self-consistent, after a shift of 0.1 eV on atom 50: 56 atoms, 4×4×3 k-mesh, 1012 s with any restarts, on 60 CPU cores
VASP, r²SCAN, self-consistent, after a shift of -0.1 eV on atom 50: 56 atoms, 4×4×3 k-mesh, 1066 s with any restarts, on 60 CPU cores
VASP, r²SCAN, with the density held, after a shift of 0.05 eV on atom 50: 56 atoms, 4×4×3 k-mesh, 532 s with any restarts, on 60 CPU cores
VASP, r²SCAN, with the density held, after a shift of -0.05 eV on atom 50: 56 atoms, 4×4×3 k-mesh, 527 s with any restarts, on 60 CPU cores
VASP, r²SCAN, self-consistent, after a shift of 0.05 eV on atom 50: 56 atoms, 4×4×3 k-mesh, 960 s with any restarts, on 60 CPU cores
VASP, r²SCAN, self-consistent, after a shift of -0.05 eV on atom 50: 56 atoms, 4×4×3 k-mesh, 1049 s with any restarts, on 60 CPU cores
VASP, r²SCAN, with the density held, after opposite shifts of 0.1 eV on atom 50: 56 atoms, 4×4×3 k-mesh, 679 s with any restarts, on 60 CPU cores
VASP, r²SCAN, with the density held, after opposite shifts of -0.1 eV on atom 50: 56 atoms, 4×4×3 k-mesh, 732 s with any restarts, on 60 CPU cores
VASP, r²SCAN, self-consistent, after opposite shifts of 0.1 eV on atom 50: 56 atoms, 4×4×3 k-mesh, 1074 s with any restarts, on 60 CPU cores
VASP, r²SCAN, self-consistent, after opposite shifts of -0.1 eV on atom 50: 56 atoms, 4×4×3 k-mesh, 982 s with any restarts, on 60 CPU cores
```

### Limits

The open shells' moments start parallel. That need not be the lowest spin order, so gaps in another order or on another k-mesh will differ. There is no spin–orbit coupling, and the atoms are held where r²SCAN+rVV10 put them. The runs leave out rVV10. A U belongs to the projectors on which it acts, here those of VASP's Mn_sv_GW, Fe_sv_GW, and doesn't carry over to another code or another PAW file. Plain r²SCAN makes this state a metal. On so few k-points a small gap may be only a spacing of levels. The linear response includes the refilling of levels. Only the atoms named were shifted. Any other kind of site may answer differently, which the errors leave out. A matched U is a fit to HSE06, and the linear response's is a curvature of r²SCAN's energy, so the two need not agree, and neither's error covers their difference. The scan gives the same U to every open shell, so its gaps answer to those shells together. The response is from one cell only, whose size is untested, for Mn (atom 48), Mn (atom 47), Fe (atom 50). The response's U is taken from the energies, as the counts have too few digits, for Fe (atom 50). 1 of the 3 Mn atoms never reach HSE06's moment, and the error of that match leaves them out. The gap reaches half of HSE06's only at U = 4.0 eV, above the U that matches Mn's moment. The gap reaches half of HSE06's only at U = 4.0 eV, above the U that matches Fe's moment.

## Charges and bonding of Zr2Ti2Mn3Fe2Sn3F44 in polymorph F1

Values are weighted means over 2 orderings of this polymorph, ordering F1-6 (P1) (79%) and ordering F1-1 (P1) (21%), which together stand for 100% of its weight at 300 K. Each one's share includes the orderings that it stands for, which have no DFT of their own. Their spin orders differ, so the means and the spread mix the effect of that with the effect of the atoms' order.

Bader's analysis divides space at the surfaces across which the electron density has no gradient, so that each nucleus has a basin. The basins were found in the density of all electrons, rebuilt from the projector-augmented waves, with the weights of Yu and Trinkle in critic2. The smooth valence density was then added up in them, since a grid can't resolve the cusps at the nuclei.

### Ordering F1-6 (P1)

The cell has 56 atoms, and these vectors in Å, which fix the axes x, y and z and all fractional coordinates: a₁ = (7.6382, -0.0040, 0.0042); a₂ = (3.6737, 7.7787, -0.0060); a₃ = (1.7704, 1.9733, 11.8244). The density is that of r²SCAN+rVV10 in VASP at 600 eV, on a 5×5×3 mesh of k-points, and is tabulated on a grid of 128×144×216 points. A Hubbard U − J of 4 eV on the d shell of Mn and 4 eV on the d shell of Fe is added, as calculated in VASP for this composition, chosen within the range tried to match half of HSE06's gap, and the structure is kept as it was relaxed, without a U and with the relaxation's own spins. That relaxation ended with no gap. The spins are parallel, as in the relaxation, which need not be the lowest order.

```
       N       E                     dE             d eps       ncg     rms          rms(c)
DAV:   1     0.148324720259E+05    0.14832E+05   -0.19043E+05 87168   0.670E+03
DAV:   2     0.554001047619E+04   -0.92925E+04   -0.81539E+04 56416   0.182E+03
DAV:   3     0.992222349973E+03   -0.45478E+04   -0.42172E+04 73944   0.891E+02
DAV:   4    -0.341059523093E+03   -0.13333E+04   -0.11999E+04 89232   0.610E+02
DAV:   5    -0.653218662355E+03   -0.31216E+03   -0.29467E+03 88924   0.451E+02
DAV:   6    -0.741613160034E+03   -0.88394E+02   -0.85126E+02 91192   0.241E+02    0.663E+01
DAV:   7    -0.527006073251E+03    0.21461E+03   -0.36024E+02 90360   0.184E+02    0.428E+01
DAV:   8    -0.515478621764E+03    0.11527E+02   -0.12473E+02 91064   0.112E+02    0.283E+01
DAV:   9    -0.515185387825E+03    0.29323E+00   -0.62281E+01 91200   0.887E+01    0.205E+01
DAV:  10    -0.516945756073E+03   -0.17604E+01   -0.20289E+01 90388   0.458E+01    0.168E+01
DAV:  11    -0.517661159271E+03   -0.71540E+00   -0.82459E+00 89728   0.316E+01    0.677E+00
DAV:  12    -0.517812335893E+03   -0.15118E+00   -0.31961E+00 86424   0.212E+01    0.413E+00
DAV:  13    -0.517899514943E+03   -0.87179E-01   -0.10736E+00 90264   0.814E+00    0.340E+00
DAV:  14    -0.517918572140E+03   -0.19057E-01   -0.23434E-01 88696   0.466E+00    0.295E+00
DAV:  15    -0.517911286965E+03    0.72852E-02   -0.92811E-02 89720   0.389E+00    0.206E+00
DAV:  16    -0.517913998909E+03   -0.27119E-02   -0.56996E-02 90096   0.225E+00    0.743E-01
DAV:  17    -0.517913722042E+03    0.27687E-03   -0.30082E-02 88416   0.173E+00    0.604E-01
DAV:  18    -0.517912762027E+03    0.96001E-03   -0.87589E-03 89904   0.164E+00    0.407E-01
DAV:  19    -0.517913849703E+03   -0.10877E-02   -0.68905E-03 90128   0.867E-01    0.493E-01
DAV:  20    -0.517913956396E+03   -0.10669E-03   -0.25032E-03 90816   0.865E-01    0.237E-01
DAV:  21    -0.517914042640E+03   -0.86244E-04   -0.12534E-03 80376   0.384E-01    0.170E-01
DAV:  22    -0.517913911741E+03    0.13090E-03   -0.65203E-04 82628   0.458E-01    0.768E-02
DAV:  23    -0.517913931961E+03   -0.20220E-04   -0.79233E-04 86880   0.272E-01    0.476E-02
DAV:  24    -0.517913954102E+03   -0.22141E-04   -0.15737E-04 65600   0.161E-01    0.318E-02
DAV:  25    -0.517913954486E+03   -0.38414E-06   -0.15500E-05 38808   0.816E-02
   1 F= -.51791395E+03 E0= -.51789960E+03  d E =-.287101E-01  mag=    20.9998
```

This is critic2's table, with the atoms in order of atomic number. Volumes are in bohr³, each of 0.14818 Å³. The last column has the valence electrons in each basin, and the columns cp, ncp and mult, which label the sites, aren't used. Nor are Pop and Lap, the sums of the whole density and its Laplacian, which the cusps spoil.

```
* Integrated atomic properties
# Integrable properties 1 to 4
# Id   cp   ncp   Name  Z   mult     Volume            Pop             Lap          electrons
  1    1    1      F    9   --   9.59353020E+01  9.48724981E+00 -1.05622199E+00  7.51687142E+00
  2    2    2      F    9   --   9.65696112E+01  9.57980726E+00 -1.82342672E-01  7.59268715E+00
  3    3    3      F    9   --   1.02562381E+02  9.79265873E+00 -5.67564733E-01  7.72665854E+00
  4    4    4      F    9   --   9.90772531E+01  9.66046052E+00 -1.05990383E-01  7.68928952E+00
  5    5    5      F    9   --   8.85425221E+01  9.71545701E+00  4.60676833E-02  7.73423926E+00
  6    6    6      F    9   --   9.12430370E+01  9.67252501E+00  7.49733626E-01  7.69280171E+00
  7    7    7      F    9   --   9.45747453E+01  9.77134745E+00  7.71609665E+00  7.73244675E+00
  8    8    8      F    9   --   9.23190410E+01  9.72469249E+00  9.73437714E-01  7.72848004E+00
  9    9    9      F    9   --   9.42022040E+01  9.70239120E+00  4.88580205E-01  7.71694171E+00
  10   10   10     F    9   --   1.01067853E+02  9.70186892E+00 -7.65722515E-02  7.72847301E+00
  11   11   11     F    9   --   8.46947388E+01  9.69514927E+00  3.12115389E+00  7.73382259E+00
  12   12   12     F    9   --   1.00814516E+02  9.71872341E+00  3.91716590E-02  7.66077753E+00
  13   13   13     F    9   --   9.50396080E+01  9.53711116E+00 -1.52516010E-01  7.55436746E+00
  14   14   14     F    9   --   9.61464519E+01  9.83711697E+00 -3.37228669E-01  7.73503292E+00
  15   15   15     F    9   --   9.48229900E+01  9.64960672E+00  2.28481934E+00  7.68253123E+00
  16   16   16     F    9   --   8.86786622E+01  9.71853973E+00  1.38341507E-01  7.73684366E+00
  17   17   17     F    9   --   9.53665519E+01  9.68068322E+00  4.77180537E-02  7.67209725E+00
  18   18   18     F    9   --   8.79401898E+01  9.79386735E+00  5.16185936E-01  7.73788847E+00
  19   19   19     F    9   --   8.88021192E+01  9.65819907E+00 -9.16413097E-01  7.67871136E+00
  20   20   20     F    9   --   9.40958352E+01  9.70183289E+00 -2.01818096E+00  7.73317058E+00
  21   21   21     F    9   --   9.06965112E+01  9.71371239E+00  6.28380587E-01  7.73933255E+00
  22   22   22     F    9   --   8.24513979E+01  9.69880006E+00  4.28909776E+00  7.68398305E+00
  23   23   23     F    9   --   9.96669607E+01  9.66390776E+00 -2.03785152E-01  7.66674866E+00
  24   24   24     F    9   --   9.20030312E+01  9.58827732E+00  1.27086716E-01  7.56806466E+00
  25   25   25     F    9   --   9.86766636E+01  9.70702659E+00  5.97929545E-01  7.73946136E+00
  26   26   26     F    9   --   9.50542612E+01  9.68804402E+00  3.31395102E+00  7.68209900E+00
  27   27   27     F    9   --   8.92319396E+01  9.72163063E+00 -1.10909963E-01  7.73658299E+00
  28   28   28     F    9   --   1.03377107E+02  9.67944865E+00 -6.55672569E-01  7.71416099E+00
  29   29   29     F    9   --   9.22061786E+01  9.66932193E+00  3.09229503E-01  7.69967986E+00
  30   30   30     F    9   --   8.17113580E+01  9.62540918E+00  5.25694034E-01  7.65326039E+00
  31   31   31     F    9   --   9.65889129E+01  9.70850594E+00  2.21901300E+00  7.72734166E+00
  32   32   32     F    9   --   1.00247751E+02  9.70471009E+00  2.68079843E+00  7.74168435E+00
  33   33   33     F    9   --   7.82568782E+01  9.74115553E+00  1.24712307E+00  7.72129332E+00
  34   34   34     F    9   --   9.91321258E+01  9.67243187E+00 -6.67755112E-01  7.67365760E+00
  35   35   35     F    9   --   9.02061849E+01  9.56602607E+00  7.36687672E-02  7.58182699E+00
  36   36   36     F    9   --   9.43666311E+01  9.78826517E+00  4.02170639E-01  7.69259321E+00
  37   37   37     F    9   --   9.12370597E+01  9.65554059E+00  5.54932620E+00  7.68258893E+00
  38   38   38     F    9   --   9.96329996E+01  9.71049851E+00  4.82183925E-01  7.73754816E+00
  39   39   39     F    9   --   9.89867327E+01  9.66897646E+00 -5.05583259E-01  7.68104037E+00
  40   40   40     F    9   --   8.99854223E+01  9.72284699E+00 -1.20895543E-01  7.74397542E+00
  41   41   41     F    9   --   8.47666462E+01  9.75341191E+00 -2.44257099E+00  7.72290806E+00
  42   42   42     F    9   --   9.05315729E+01  9.71040894E+00 -6.00398490E-01  7.72567417E+00
  43   43   43     F    9   --   8.99181087E+01  9.68819659E+00  1.98082043E+00  7.72614993E+00
  44   44   44     F    9   --   9.17857770E+01  9.71068042E+00  7.04480625E+00  7.68708157E+00
  45   45   45     Ti   22  --   4.50504589E+01  1.91288155E+01 -1.53018677E+00  9.45036509E+00
  46   46   46     Ti   22  --   4.48865281E+01  1.93256204E+01 -6.15207432E+00  9.44963702E+00
  47   47   47     Mn   25  --   4.39219832E+01  2.28704779E+01 -5.89133418E+00  1.27024682E+01
  48   48   48     Mn   25  --   4.91237365E+01  2.26800440E+01 -1.41290346E+00  1.28745873E+01
  49   49   49     Mn   25  --   4.86935759E+01  2.26886484E+01 -1.36685829E+00  1.28636516E+01
  50   50   50     Fe   26  --   4.87098492E+01  2.45182876E+01 -3.97072748E+00  1.37700984E+01
  51   51   51     Fe   26  --   4.82969568E+01  2.49772545E+01 -5.91061651E+00  1.37688554E+01
  52   52   52     Zr   40  --   6.36123362E+01  3.65095355E+01  2.46598108E+00  9.09530090E+00
  53   53   53     Zr   40  --   6.27871030E+01  3.62734535E+01 -3.49403075E+00  9.10835522E+00
  54   54   54     Sn   50  --   6.35473534E+01  4.55929537E+01 -1.75840237E+00  1.11431194E+01
  55   55   55     Sn   50  --   5.92302112E+01  4.59547586E+01 -6.57468288E+00  1.11193855E+01
  56   56   56     Sn   50  --   6.15512534E+01  4.59324259E+01 -1.27614837E+00  1.11413063E+01
------------------------------------------------------------------------------------------------
  Sum                            4.74262517E+03  7.92808797E+02 -1.34958711E-12  4.75000000E+02
```

critic2 took 21.3 s, reading the grids included, with 16 threads (AMD EPYC).

The basins hold 475.000 of the cell's 475 valence electrons, and fill 702.78 of its 702.78 Å³. An atom's charge is the valence count that the calculation gives it, less the electrons N in its basin. Its radius is that of a sphere of the basin's volume.

The moments are sums of VASP's spin density in soft-edged spheres round the atoms, as large as can be without overlapping (radii F 0.77 Å, Mn 0.77 Å, Fe 0.87 Å). They miss the spin between the spheres, so they can lie below VASP's projected moments.

| Site | Atoms | Fractional position | Valence | N | Charge (e) | Volume (Å³) | Radius (Å) | Moment in a sphere (μB) |
| --- | --- | --- | --- | --- | --- | --- | --- | --- |
| Zr1 | 1 | 0.889 0.758 0.415 | 12 | 9.095 | +2.905 | 9.43 | 1.31 | 0.00 |
| Zr2 | 1 | 0.425 0.796 0.087 | 12 | 9.108 | +2.892 | 9.30 | 1.30 | 0.00 |
| Ti1 | 1 | 0.069 0.138 0.729 | 12 | 9.450 | +2.550 | 6.68 | 1.17 | +0.02 |
| Ti2 | 1 | 0.819 0.640 0.734 | 12 | 9.450 | +2.550 | 6.65 | 1.17 | +0.02 |
| Mn1 | 1 | 0.658 0.307 0.074 | 15 | 12.703 | +2.297 | 6.51 | 1.16 | +2.65 |
| Mn2 | 1 | 0.570 0.148 0.711 | 15 | 12.875 | +2.125 | 7.28 | 1.20 | +3.14 |
| Mn3 | 1 | 0.321 0.641 0.718 | 15 | 12.864 | +2.136 | 7.22 | 1.20 | +3.13 |
| Fe1 | 1 | 0.109 0.245 0.402 | 16 | 13.770 | +2.230 | 7.22 | 1.20 | +4.17 |
| Fe2 | 1 | 0.611 0.249 0.392 | 16 | 13.769 | +2.231 | 7.16 | 1.20 | +4.17 |
| Sn1 | 1 | 0.162 0.308 0.067 | 14 | 11.143 | +2.857 | 9.42 | 1.31 | 0.00 |
| Sn2 | 1 | 0.357 0.745 0.386 | 14 | 11.119 | +2.881 | 8.78 | 1.28 | 0.00 |
| Sn3 | 1 | 0.877 0.817 0.071 | 14 | 11.141 | +2.859 | 9.12 | 1.30 | 0.00 |
| F1 | 1 | 0.669 0.309 0.932 | 7 | 7.517 | -0.517 | 14.22 | 1.50 | +0.03 |
| F2 | 1 | 0.296 0.606 0.863 | 7 | 7.593 | -0.593 | 14.31 | 1.51 | 0.00 |
| F3 | 1 | 0.093 0.224 0.564 | 7 | 7.727 | -0.727 | 15.20 | 1.54 | +0.08 |
| F4 | 1 | 0.830 0.148 0.697 | 7 | 7.689 | -0.689 | 14.68 | 1.52 | +0.01 |
| F5 | 1 | 0.870 0.770 0.238 | 7 | 7.734 | -0.734 | 13.12 | 1.46 | 0.00 |
| F6 | 1 | 0.943 0.383 0.738 | 7 | 7.693 | -0.693 | 13.52 | 1.48 | 0.00 |
| F7 | 1 | 0.875 0.210 0.408 | 7 | 7.732 | -0.732 | 14.01 | 1.50 | +0.14 |
| F8 | 1 | 0.081 0.553 0.083 | 7 | 7.729 | -0.729 | 13.68 | 1.48 | 0.00 |
| F9 | 1 | 0.840 0.623 0.574 | 7 | 7.717 | -0.717 | 13.96 | 1.49 | 0.00 |
| F10 | 1 | 0.569 0.176 0.553 | 7 | 7.729 | -0.729 | 14.98 | 1.53 | +0.07 |
| F11 | 1 | 0.144 0.809 0.081 | 7 | 7.734 | -0.734 | 12.55 | 1.44 | 0.00 |
| F12 | 1 | 0.437 0.839 0.926 | 7 | 7.661 | -0.661 | 14.94 | 1.53 | 0.00 |
| F13 | 1 | 0.045 0.094 0.876 | 7 | 7.554 | -0.554 | 14.08 | 1.50 | 0.00 |
| F14 | 1 | 0.258 0.993 0.427 | 7 | 7.735 | -0.735 | 14.25 | 1.50 | +0.06 |
| F15 | 1 | 0.575 0.638 0.729 | 7 | 7.683 | -0.683 | 14.05 | 1.50 | +0.01 |
| F16 | 1 | 0.082 0.876 0.323 | 7 | 7.737 | -0.737 | 13.14 | 1.46 | 0.00 |
| F17 | 1 | 0.698 0.880 0.714 | 7 | 7.672 | -0.672 | 14.13 | 1.50 | +0.01 |
| F18 | 1 | 0.423 0.890 0.241 | 7 | 7.738 | -0.738 | 13.03 | 1.46 | 0.00 |
| F19 | 1 | 0.819 0.068 0.100 | 7 | 7.679 | -0.679 | 13.16 | 1.46 | -0.01 |
| F20 | 1 | 0.692 0.016 0.363 | 7 | 7.733 | -0.733 | 13.94 | 1.49 | +0.07 |
| F21 | 1 | 0.615 0.747 0.413 | 7 | 7.739 | -0.739 | 13.44 | 1.47 | 0.00 |
| F22 | 1 | 0.886 0.347 0.061 | 7 | 7.684 | -0.684 | 12.22 | 1.43 | -0.01 |
| F23 | 1 | 0.198 0.341 0.908 | 7 | 7.667 | -0.667 | 14.77 | 1.52 | 0.00 |
| F24 | 1 | 0.813 0.596 0.881 | 7 | 7.568 | -0.568 | 13.63 | 1.48 | 0.00 |
| F25 | 1 | 0.966 0.492 0.386 | 7 | 7.739 | -0.739 | 14.62 | 1.52 | +0.09 |
| F26 | 1 | 0.316 0.138 0.722 | 7 | 7.682 | -0.682 | 14.09 | 1.50 | +0.01 |
| F27 | 1 | 0.723 0.656 0.111 | 7 | 7.737 | -0.737 | 13.22 | 1.47 | 0.00 |
| F28 | 1 | 0.447 0.398 0.702 | 7 | 7.714 | -0.714 | 15.32 | 1.54 | +0.03 |
| F29 | 1 | 0.651 0.310 0.229 | 7 | 7.700 | -0.700 | 13.66 | 1.48 | +0.06 |
| F30 | 1 | 0.498 0.540 0.053 | 7 | 7.653 | -0.653 | 12.11 | 1.42 | -0.01 |
| F31 | 1 | 0.548 0.481 0.419 | 7 | 7.727 | -0.727 | 14.31 | 1.51 | +0.07 |
| F32 | 1 | 0.348 0.281 0.377 | 7 | 7.742 | -0.742 | 14.86 | 1.52 | +0.13 |
| F33 | 1 | 0.588 0.956 0.055 | 7 | 7.721 | -0.721 | 11.60 | 1.40 | 0.00 |
| F34 | 1 | 0.918 0.839 0.912 | 7 | 7.674 | -0.674 | 14.69 | 1.52 | 0.00 |
| F35 | 1 | 0.569 0.110 0.855 | 7 | 7.582 | -0.582 | 13.37 | 1.47 | 0.00 |
| F36 | 1 | 0.915 0.883 0.523 | 7 | 7.693 | -0.693 | 13.98 | 1.49 | 0.00 |
| F37 | 1 | 0.067 0.639 0.710 | 7 | 7.683 | -0.683 | 13.52 | 1.48 | +0.01 |
| F38 | 1 | 0.114 0.261 0.235 | 7 | 7.737 | -0.737 | 14.76 | 1.52 | +0.04 |
| F39 | 1 | 0.186 0.905 0.710 | 7 | 7.681 | -0.681 | 14.67 | 1.52 | +0.01 |
| F40 | 1 | 0.383 0.634 0.243 | 7 | 7.744 | -0.744 | 13.33 | 1.47 | 0.00 |
| F41 | 1 | 0.220 0.061 0.073 | 7 | 7.723 | -0.723 | 12.56 | 1.44 | 0.00 |
| F42 | 1 | 0.354 0.703 0.561 | 7 | 7.726 | -0.726 | 13.42 | 1.47 | +0.01 |
| F43 | 1 | 0.184 0.607 0.447 | 7 | 7.726 | -0.726 | 13.32 | 1.47 | 0.00 |
| F44 | 1 | 0.427 0.264 0.106 | 7 | 7.687 | -0.687 | 13.60 | 1.48 | -0.01 |

For an error bar the charges were found again in r²SCAN+U with lighter settings: 500 eV, a 2×2×1 mesh, a grid of 108×120×180 points and no rVV10.

```
* Integrated atomic properties
# Integrable properties 1 to 4
# Id   cp   ncp   Name  Z   mult     Volume            Pop             Lap          electrons
  1    1    1      F    9   --   9.56764117E+01  9.51355520E+00  1.00315340E+00  7.51399429E+00
  2    2    2      F    9   --   9.61608054E+01  9.58834275E+00 -5.63701457E-01  7.58791335E+00
  3    3    3      F    9   --   1.02486304E+02  9.71947876E+00  3.80886209E-02  7.72536294E+00
  4    4    4      F    9   --   9.92653653E+01  9.62057616E+00  1.43857647E+00  7.68833409E+00
  5    5    5      F    9   --   8.83922809E+01  9.74078160E+00 -2.41753600E+00  7.73558521E+00
  6    6    6      F    9   --   9.11130698E+01  9.81982885E+00  2.38969111E-01  7.69245885E+00
  7    7    7      F    9   --   9.46800116E+01  9.66747281E+00  1.06984120E+00  7.73172560E+00
  8    8    8      F    9   --   9.23035915E+01  9.75426354E+00 -2.90952062E+00  7.72961607E+00
  9    9    9      F    9   --   9.36714390E+01  9.67727819E+00 -5.40690648E-01  7.71652912E+00
  10   10   10     F    9   --   1.00378374E+02  9.66244427E+00  1.55060087E-01  7.72609056E+00
  11   11   11     F    9   --   8.50600648E+01  9.68340449E+00 -1.27064758E+00  7.73517996E+00
  12   12   12     F    9   --   1.00404851E+02  9.63767410E+00 -4.29208222E-01  7.66003203E+00
  13   13   13     F    9   --   9.47292326E+01  9.54889133E+00 -4.31204120E-01  7.55017484E+00
  14   14   14     F    9   --   9.62131947E+01  9.84147995E+00  7.89030105E-01  7.73591659E+00
  15   15   15     F    9   --   9.53098617E+01  9.65606601E+00 -2.52164899E+00  7.68181916E+00
  16   16   16     F    9   --   8.86873566E+01  9.98796245E+00  6.03883443E-02  7.73918470E+00
  17   17   17     F    9   --   9.53766217E+01  9.60886580E+00  1.91350704E-01  7.67120008E+00
  18   18   18     F    9   --   8.79405825E+01  9.69829322E+00  1.60445445E-01  7.74004402E+00
  19   19   19     F    9   --   8.88679894E+01  9.66928700E+00  8.77603896E-01  7.67879542E+00
  20   20   20     F    9   --   9.40279470E+01  9.74257108E+00  1.07825576E+00  7.73379417E+00
  21   21   21     F    9   --   9.14827395E+01  9.68442272E+00  4.82069750E+00  7.74125235E+00
  22   22   22     F    9   --   8.25116605E+01  9.65081732E+00 -2.16531648E+00  7.68350717E+00
  23   23   23     F    9   --   9.91973789E+01  9.62118093E+00  3.90500437E-01  7.66560063E+00
  24   24   24     F    9   --   9.16982963E+01  9.50611852E+00 -3.00184650E-02  7.56412319E+00
  25   25   25     F    9   --   9.85401062E+01  9.70166553E+00 -5.61228422E-01  7.73980790E+00
  26   26   26     F    9   --   9.54950027E+01  9.67943736E+00  8.66689778E-01  7.68151558E+00
  27   27   27     F    9   --   8.96192607E+01  9.85666247E+00  3.05006646E+00  7.73930497E+00
  28   28   28     F    9   --   1.03370287E+02  9.69933324E+00  6.58787794E-02  7.71237915E+00
  29   29   29     F    9   --   9.20424601E+01  9.66363645E+00  5.43734919E-01  7.69823874E+00
  30   30   30     F    9   --   8.17272509E+01  9.60621098E+00  1.55844828E+00  7.65342104E+00
  31   31   31     F    9   --   9.67124480E+01  9.69262091E+00  5.89479705E-01  7.72819404E+00
  32   32   32     F    9   --   1.00333069E+02  9.70322804E+00  3.44870836E+00  7.74133650E+00
  33   33   33     F    9   --   7.85664394E+01  9.70198078E+00  2.16324601E+00  7.72432561E+00
  34   34   34     F    9   --   9.87690017E+01  9.70695023E+00 -1.56819155E+00  7.67300302E+00
  35   35   35     F    9   --   8.99960040E+01  9.54439399E+00 -3.75080192E-02  7.57749712E+00
  36   36   36     F    9   --   9.42135991E+01  9.80984018E+00  1.24234329E+00  7.69245674E+00
  37   37   37     F    9   --   9.15095021E+01  9.72409029E+00  4.27972016E+00  7.68150147E+00
  38   38   38     F    9   --   9.94139756E+01  9.68338602E+00  3.76809332E-01  7.73812819E+00
  39   39   39     F    9   --   9.89248485E+01  9.66445417E+00 -5.06379378E-01  7.68002666E+00
  40   40   40     F    9   --   9.00584644E+01  9.73006184E+00 -1.37797176E-02  7.74619705E+00
  41   41   41     F    9   --   8.47729902E+01  9.74325637E+00  2.03082921E+00  7.72438370E+00
  42   42   42     F    9   --   9.02368799E+01  9.70911778E+00  1.53109376E-01  7.72486542E+00
  43   43   43     F    9   --   9.00131972E+01  9.70282058E+00 -1.73422486E-02  7.72849826E+00
  44   44   44     F    9   --   9.19584283E+01  9.78208448E+00 -4.43621882E-01  7.68726733E+00
  45   45   45     Ti   22  --   4.51002181E+01  1.86750005E+01 -1.63090228E+00  9.45427400E+00
  46   46   46     Ti   22  --   4.49198332E+01  1.92546016E+01 -1.67238456E+00  9.45324574E+00
  47   47   47     Mn   25  --   4.40053035E+01  2.27267669E+01 -1.38455872E+00  1.27124480E+01
  48   48   48     Mn   25  --   4.92149304E+01  2.22568822E+01 -8.93344995E-01  1.28788739E+01
  49   49   49     Mn   25  --   4.87813357E+01  2.23797069E+01  5.56129447E-01  1.28675183E+01
  50   50   50     Fe   26  --   4.87990476E+01  2.26316997E+01 -5.78029562E-01  1.37726571E+01
  51   51   51     Fe   26  --   4.83772459E+01  2.37360165E+01 -4.70243988E+00  1.37713840E+01
  52   52   52     Zr   40  --   6.35004218E+01  3.78116296E+01 -7.48189884E+00  9.08902347E+00
  53   53   53     Zr   40  --   6.27228653E+01  3.55769465E+01 -4.35607924E+00  9.10210377E+00
  54   54   54     Sn   50  --   6.36954544E+01  4.56032885E+01  2.37242649E+00  1.11433762E+01
  55   55   55     Sn   50  --   5.91818250E+01  4.51557982E+01  2.60576365E+00  1.11143137E+01
  56   56   56     Sn   50  --   6.16137022E+01  4.61600276E+01  7.54256608E-01  1.11389043E+01
  57    --   --    ??   --  --   3.85534312E-01  8.66991413E-04  3.85147451E-02  8.65438049E-04
  58    --   --    ??   --  --   1.42630987E-01  3.08986301E-04 -8.09276883E-04  3.08681206E-04
  59    --   --    ??   --  --   2.76177102E-01  1.21763066E-04  1.19875483E-01  1.21135554E-04
------------------------------------------------------------------------------------------------
  Sum                            4.74262517E+03  7.88375951E+02 -9.38096822E-13  4.75000001E+02
```

critic2 took 10.6 s, reading the grids included, with 16 threads (Intel(R) Xeon(R) Processor).

Then they were found with those settings in the hybrid HSE06, with no U.

```
       N       E                     dE             d eps       ncg     rms          rms(c)
DAV:   1    -0.433355201619E+03   -0.43336E+03   -0.78024E+00  7880   0.359E+01    0.331E+00
DAV:   2    -0.433490073387E+03   -0.13487E+00   -0.13442E+00  8192   0.130E+01    0.228E+00
DAV:   3    -0.433483176472E+03    0.68969E-02   -0.40019E-01  8152   0.683E+00    0.164E+00
DAV:   4    -0.433483167367E+03    0.91051E-05   -0.15638E-01  7904   0.334E+00    0.117E+00
DAV:   5    -0.433483612947E+03   -0.44558E-03   -0.77543E-02  7928   0.231E+00    0.913E-01
DAV:   6    -0.433482444675E+03    0.11683E-02   -0.30256E-02  6784   0.163E+00    0.700E-01
DAV:   7    -0.433481053940E+03    0.13907E-02   -0.16875E-02  6232   0.116E+00    0.550E-01
DAV:   8    -0.433479703932E+03    0.13500E-02   -0.70310E-03  4336   0.829E-01    0.426E-01
DAV:   9    -0.433478541514E+03    0.11624E-02   -0.38307E-03  3240   0.655E-01    0.335E-01
DAV:  10    -0.433477657306E+03    0.88421E-03   -0.25233E-03  2904   0.584E-01    0.263E-01
DAV:  11    -0.433477033567E+03    0.62374E-03   -0.31875E-03  3048   0.547E-01    0.209E-01
DAV:  12    -0.433476631129E+03    0.40244E-03   -0.34298E-03  3176   0.545E-01    0.167E-01
DAV:  13    -0.433476388608E+03    0.24252E-03   -0.29210E-03  3048   0.516E-01    0.135E-01
DAV:  14    -0.433476229395E+03    0.15921E-03   -0.23592E-03  2808   0.482E-01
   1 F= -.43347623E+03 E0= -.43347592E+03  d E =-.619334E-03  mag=    21.0000
```

```
* Integrated atomic properties
# Integrable properties 1 to 4
# Id   cp   ncp   Name  Z   mult     Volume            Pop             Lap          electrons
  1    1    1      F    9   --   9.47644566E+01  9.46942439E+00  8.97783376E-01  7.47434291E+00
  2    2    2      F    9   --   9.64093614E+01  9.59666437E+00 -6.04229758E-01  7.59489759E+00
  3    3    3      F    9   --   1.02415453E+02  9.72394929E+00  3.20748473E-02  7.72881760E+00
  4    4    4      F    9   --   9.95159669E+01  9.63957844E+00  1.36811162E+00  7.70528659E+00
  5    5    5      F    9   --   8.84098991E+01  9.74637444E+00 -2.36842262E+00  7.74189772E+00
  6    6    6      F    9   --   9.12220787E+01  9.84096928E+00  2.31044578E-01  7.71299289E+00
  7    7    7      F    9   --   9.44030473E+01  9.66080678E+00  1.27487453E+00  7.72457541E+00
  8    8    8      F    9   --   9.24520333E+01  9.75802713E+00 -2.78749008E+00  7.73490596E+00
  9    9    9      F    9   --   9.38593876E+01  9.69367028E+00 -4.26782356E-01  7.73172893E+00
  10   10   10     F    9   --   1.00238084E+02  9.66008495E+00  1.55680792E-01  7.72205803E+00
  11   11   11     F    9   --   8.50848169E+01  9.69075267E+00 -1.19849095E+00  7.74387439E+00
  12   12   12     F    9   --   1.00647074E+02  9.65184156E+00 -4.32927182E-01  7.67533482E+00
  13   13   13     F    9   --   9.53534285E+01  9.57810555E+00 -4.29680891E-01  7.57926385E+00
  14   14   14     F    9   --   9.61806958E+01  9.84149933E+00  7.05332307E-01  7.73499561E+00
  15   15   15     F    9   --   9.54483969E+01  9.67595967E+00 -2.42091967E+00  7.69977627E+00
  16   16   16     F    9   --   8.89494342E+01  9.99780044E+00  1.50573917E-01  7.74881775E+00
  17   17   17     F    9   --   9.55825076E+01  9.62640908E+00  1.76519562E-01  7.68719495E+00
  18   18   18     F    9   --   8.81407254E+01  9.70756942E+00  1.70031895E-01  7.74967981E+00
  19   19   19     F    9   --   8.86155968E+01  9.65749755E+00  8.13008500E-01  7.67050595E+00
  20   20   20     F    9   --   9.40850100E+01  9.74623239E+00  1.01701216E+00  7.73718336E+00
  21   21   21     F    9   --   9.15376861E+01  9.69247305E+00  4.40370965E+00  7.74835624E+00
  22   22   22     F    9   --   8.21572299E+01  9.63846243E+00 -3.16929831E+00  7.67481673E+00
  23   23   23     F    9   --   9.92089930E+01  9.62205600E+00  3.98823650E-01  7.66798632E+00
  24   24   24     F    9   --   9.23057569E+01  9.53560609E+00  2.14410012E-02  7.59347462E+00
  25   25   25     F    9   --   9.84979105E+01  9.70289660E+00 -4.51234543E-01  7.74045740E+00
  26   26   26     F    9   --   9.56198686E+01  9.69769613E+00  8.93543452E-01  7.69777378E+00
  27   27   27     F    9   --   8.99537589E+01  9.86656559E+00  3.12246544E+00  7.75070030E+00
  28   28   28     F    9   --   1.03829091E+02  9.72570868E+00  9.54205632E-02  7.73455026E+00
  29   29   29     F    9   --   9.16775035E+01  9.65203133E+00  5.96080716E-01  7.68897879E+00
  30   30   30     F    9   --   8.13181409E+01  9.59124129E+00  1.53792481E+00  7.64188252E+00
  31   31   31     F    9   --   9.67024006E+01  9.69173592E+00  6.45185599E-01  7.72641000E+00
  32   32   32     F    9   --   1.00156940E+02  9.69828283E+00  3.54894881E+00  7.73598057E+00
  33   33   33     F    9   --   7.86535566E+01  9.71040996E+00  2.24506514E+00  7.73403747E+00
  34   34   34     F    9   --   9.87437818E+01  9.70860136E+00 -1.55206514E+00  7.67549388E+00
  35   35   35     F    9   --   9.01023462E+01  9.55134215E+00  5.17927059E-03  7.58336802E+00
  36   36   36     F    9   --   9.44451113E+01  9.82353964E+00  1.32851073E+00  7.70505565E+00
  37   37   37     F    9   --   9.16733115E+01  9.74373133E+00  3.80269472E+00  7.69900755E+00
  38   38   38     F    9   --   9.94487908E+01  9.68440201E+00  2.92485172E-01  7.74019174E+00
  39   39   39     F    9   --   9.90333118E+01  9.68122649E+00 -5.35626674E-01  7.69503913E+00
  40   40   40     F    9   --   9.03436750E+01  9.73980723E+00 -3.17705230E-02  7.75646427E+00
  41   41   41     F    9   --   8.48355652E+01  9.74877613E+00  2.10537445E+00  7.73155025E+00
  42   42   42     F    9   --   9.00963131E+01  9.71326025E+00  1.73295384E-01  7.72707103E+00
  43   43   43     F    9   --   9.02117998E+01  9.71220479E+00  6.45170109E-02  7.73673946E+00
  44   44   44     F    9   --   9.17800854E+01  9.77264924E+00 -1.36649564E+00  7.68156342E+00
  45   45   45     Ti   22  --   4.44337792E+01  1.85924790E+01 -1.34071887E+00  9.37141699E+00
  46   46   46     Ti   22  --   4.42553960E+01  1.91712875E+01 -1.27219684E+00  9.36953144E+00
  47   47   47     Mn   25  --   4.42223249E+01  2.26960564E+01  5.61179845E-01  1.26857148E+01
  48   48   48     Mn   25  --   4.95921929E+01  2.22866821E+01 -1.10282614E+00  1.29058962E+01
  49   49   49     Mn   25  --   4.91768861E+01  2.24140939E+01  3.65913196E-01  1.28988232E+01
  50   50   50     Fe   26  --   4.90902437E+01  2.26497181E+01 -6.16539685E-01  1.37894928E+01
  51   51   51     Fe   26  --   4.86748408E+01  2.37539029E+01 -4.87146514E+00  1.37882126E+01
  52   52   52     Zr   40  --   6.28826503E+01  3.77626754E+01 -7.30045278E+00  9.03880471E+00
  53   53   53     Zr   40  --   6.21725260E+01  3.55259386E+01 -4.29337595E+00  9.05133719E+00
  54   54   54     Sn   50  --   6.32321675E+01  4.55827298E+01  2.18813634E+00  1.11245387E+01
  55   55   55     Sn   50  --   5.87283912E+01  4.51322936E+01  2.47531912E+00  1.10907322E+01
  56   56   56     Sn   50  --   6.11747592E+01  4.61390487E+01  5.01458534E-01  1.11191210E+01
  57    --   --    ??   --  --   3.84988261E-01  7.97644618E-04  4.25782483E-02  8.07470795E-04
  58    --   --    ??   --  --   1.40950987E-01  2.87547242E-04  5.65387601E-03  2.85606887E-04
  59    --   --    ??   --  --   6.76994116E-02  9.98272674E-05  5.08244309E-02  9.82159925E-05
  60    --   --    ??   --  --   2.84992347E-01  1.11680319E-04  1.09232506E-01  1.07803008E-04
------------------------------------------------------------------------------------------------
  Sum                            4.74262517E+03  7.88376126E+02 -6.07899842E-12  4.75000001E+02
```

The error bar is the root of the sum of the squares of the two changes in each element's mean. It covers the settings and the choice between these two functionals, and not the choice of how to divide space.

| Element | First run (e) | Lighter settings (e) | HSE06 (e) | ± |
| --- | --- | --- | --- | --- |
| Zr | +2.898 | +2.904 | +2.955 | 0.051 |
| Ti | +2.550 | +2.546 | +2.630 | 0.083 |
| Mn | +2.186 | +2.180 | +2.170 | 0.012 |
| Fe | +2.231 | +2.228 | +2.211 | 0.017 |
| Sn | +2.865 | +2.868 | +2.889 | 0.021 |
| F | -0.693 | -0.693 | -0.699 | 0.006 |

Hirshfeld's rule divides space otherwise. It shares the density at each point among the atoms in proportion to their free, neutral densities, and usually gives smaller charges. Here it was applied to the smooth valence density of the first run.

```
* Integrated atomic properties
# Integrable properties 1 to 4
# Id   cp   ncp   Name  Z   mult     Volume            Pop             Lap          electrons
  1    1    1      F    9   --   7.16878507E+01  9.11565587E+00 -1.46582977E+00  7.14842979E+00
  2    2    2      F    9   --   7.17974286E+01  9.19101382E+00 -1.51827969E+00  7.20682857E+00
  3    3    3      F    9   --   6.58096208E+01  9.27160593E+00 -2.13340577E+00  7.20750195E+00
  4    4    4      F    9   --   6.42943014E+01  9.14227374E+00 -2.16134176E+00  7.17235299E+00
  5    5    5      F    9   --   6.00500517E+01  9.16178029E+00 -2.31487041E+00  7.17764427E+00
  6    6    6      F    9   --   6.16616435E+01  9.16581806E+00 -2.16144210E+00  7.18650363E+00
  7    7    7      F    9   --   6.40272254E+01  9.24758102E+00 -2.09022288E+00  7.21192504E+00
  8    8    8      F    9   --   6.22709947E+01  9.16616004E+00 -2.27276837E+00  7.16559083E+00
  9    9    9      F    9   --   6.24384611E+01  9.18751568E+00 -2.21144444E+00  7.20205616E+00
  10   10   10     F    9   --   6.50164356E+01  9.16518787E+00 -2.15063823E+00  7.19483181E+00
  11   11   11     F    9   --   5.91324598E+01  9.15480245E+00 -2.28444961E+00  7.19106162E+00
  12   12   12     F    9   --   7.16619651E+01  9.28763080E+00 -1.83266210E+00  7.22878075E+00
  13   13   13     F    9   --   7.01635437E+01  9.15368388E+00 -1.60434323E+00  7.17084716E+00
  14   14   14     F    9   --   6.48847510E+01  9.30955516E+00 -2.12940152E+00  7.20709643E+00
  15   15   15     F    9   --   6.25343110E+01  9.13586634E+00 -2.15221024E+00  7.17011585E+00
  16   16   16     F    9   --   6.28175101E+01  9.19390331E+00 -2.17899454E+00  7.21035707E+00
  17   17   17     F    9   --   6.29820505E+01  9.17461847E+00 -2.12951844E+00  7.16688014E+00
  18   18   18     F    9   --   6.21940380E+01  9.26929974E+00 -2.18011786E+00  7.21131821E+00
  19   19   19     F    9   --   6.17912060E+01  9.13664794E+00 -2.14142907E+00  7.15705660E+00
  20   20   20     F    9   --   6.37907868E+01  9.18169327E+00 -2.16715260E+00  7.21448650E+00
  21   21   21     F    9   --   6.14941504E+01  9.18350778E+00 -2.23194073E+00  7.20693807E+00
  22   22   22     F    9   --   5.80147266E+01  9.15943837E+00 -2.21358933E+00  7.14360962E+00
  23   23   23     F    9   --   7.06584191E+01  9.20002962E+00 -1.76193003E+00  7.19923259E+00
  24   24   24     F    9   --   6.75471250E+01  9.19572583E+00 -1.64985042E+00  7.17543488E+00
  25   25   25     F    9   --   6.56609423E+01  9.19255084E+00 -2.12045183E+00  7.22669931E+00
  26   26   26     F    9   --   6.27429698E+01  9.17499902E+00 -2.14955557E+00  7.17033835E+00
  27   27   27     F    9   --   6.13733720E+01  9.18896533E+00 -2.22989761E+00  7.20216403E+00
  28   28   28     F    9   --   6.61905287E+01  9.15815909E+00 -2.10858917E+00  7.19543204E+00
  29   29   29     F    9   --   6.28631031E+01  9.15257757E+00 -2.08477636E+00  7.18609343E+00
  30   30   30     F    9   --   5.90045058E+01  9.12615314E+00 -2.12153949E+00  7.15582740E+00
  31   31   31     F    9   --   6.53148357E+01  9.18703827E+00 -2.09510173E+00  7.20575304E+00
  32   32   32     F    9   --   6.66010538E+01  9.18069936E+00 -2.07691398E+00  7.22072005E+00
  33   33   33     F    9   --   5.68818478E+01  9.21420931E+00 -2.19965276E+00  7.19206462E+00
  34   34   34     F    9   --   7.02568309E+01  9.20614443E+00 -1.77746547E+00  7.20374584E+00
  35   35   35     F    9   --   6.83445310E+01  9.18365691E+00 -1.48871849E+00  7.20251948E+00
  36   36   36     F    9   --   6.77525153E+01  9.34942841E+00 -1.87797951E+00  7.25298433E+00
  37   37   37     F    9   --   6.11416692E+01  9.13575276E+00 -2.17495715E+00  7.16405414E+00
  38   38   38     F    9   --   6.57785189E+01  9.16337082E+00 -2.19282925E+00  7.18905773E+00
  39   39   39     F    9   --   6.47294440E+01  9.15989594E+00 -2.13633058E+00  7.17292257E+00
  40   40   40     F    9   --   6.22530936E+01  9.19589842E+00 -2.18434781E+00  7.21518568E+00
  41   41   41     F    9   --   5.89506775E+01  9.20269508E+00 -2.31399051E+00  7.16921645E+00
  42   42   42     F    9   --   6.15290796E+01  9.17171357E+00 -2.18912220E+00  7.18655671E+00
  43   43   43     F    9   --   6.26174764E+01  9.16542630E+00 -2.18683322E+00  7.20147291E+00
  44   44   44     F    9   --   6.19998079E+01  9.16570352E+00 -2.22562847E+00  7.14096608E+00
  45   45   45     Ti   22  --   1.74696829E+02  2.09803314E+01  7.81018429E+00  1.13013955E+01
  46   46   46     Ti   22  --   1.64584689E+02  2.11786108E+01  7.80880399E+00  1.13019024E+01
  47   47   47     Mn   25  --   1.32995603E+02  2.45526954E+01  6.73654171E+00  1.43724252E+01
  48   48   48     Mn   25  --   1.49503445E+02  2.42458446E+01  6.37232570E+00  1.44313009E+01
  49   49   49     Mn   25  --   1.47570379E+02  2.42614067E+01  6.40242346E+00  1.44270315E+01
  50   50   50     Fe   26  --   1.47968907E+02  2.60553259E+01  6.10359302E+00  1.52972368E+01
  51   51   51     Fe   26  --   1.41696578E+02  2.65200002E+01  6.14254080E+00  1.53015712E+01
  52   52   52     Zr   40  --   1.91609868E+02  3.86818043E+01  9.55144351E+00  1.12681757E+01
  53   53   53     Zr   40  --   1.78313628E+02  3.84523652E+01  9.63607614E+00  1.12863799E+01
  54   54   54     Sn   50  --   1.76264749E+02  4.76208242E+01  8.01376120E+00  1.31891966E+01
  55   55   55     Sn   50  --   1.54979392E+02  4.80489469E+01  8.35298491E+00  1.32313841E+01
  56   56   56     Sn   50  --   1.61733245E+02  4.79846082E+01  8.14183556E+00  1.32113453E+01
------------------------------------------------------------------------------------------------
  Sum                            4.74262517E+03  7.92808797E+02 -5.47375478E-10  4.75000000E+02
```

critic2 took 28.2 s, reading the grids included, with 16 threads (AMD EPYC).

| Element | Valence | Mean N | Hirshfeld charge (e) | Bader charge (e) |
| --- | --- | --- | --- | --- |
| Zr | 12 | 11.277 | +0.723 | +2.898 |
| Ti | 12 | 11.302 | +0.698 | +2.550 |
| Mn | 15 | 14.410 | +0.590 | +2.186 |
| Fe | 16 | 15.299 | +0.701 | +2.231 |
| Sn | 14 | 13.211 | +0.789 | +2.865 |
| F | 7 | 7.190 | -0.190 | -0.693 |

The nominal charges are oxidation states that were assumed with the composition, and not calculated, so they need not be this structure's. Against them the mean Bader charges are Zr +2.90 for +4 (72%), Ti +2.55 for +4 (64%), Mn +2.19 for +4 (55%), Fe +2.23 for +2 (112%), Sn +2.87 for +4 (72%) and F -0.69 for -1 (69%).

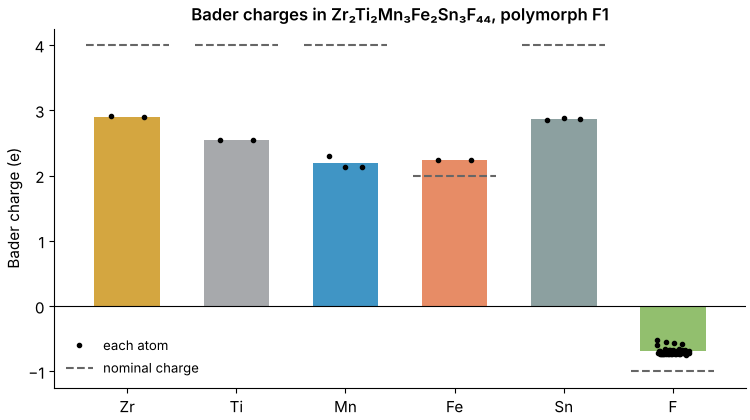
Ordering F1-6 (P1). The Bader charge of each atom (dots) and each element's mean (bars), with the assumed nominal charges (dashed).

Neighbours are pairs with no third atom in the sphere that they span, and within 1.2 times either atom's nearest distance, with each distance scaled by the two covalent radii. A contact with under a fifth of the density of the densest one between the same elements is left out, as is one whose line dips twice. Along each pair's straight line the density of all electrons was interpolated, and its least value found. That lies close to the bond critical point of an unbent bond. It is low where closed shells touch, and higher where electrons are shared. Its place divides the distance into two radii.

| Pair | Distance (Å) | In the cell | Least density (e/Å³) | First radius (Å) | Second radius (Å) |
| --- | --- | --- | --- | --- | --- |
| Ti1–F13 | 1.735 | 1 | 1.181 | 0.88 | 0.85 |
| Ti2–F24 | 1.740 | 1 | 1.165 | 0.89 | 0.85 |
| Ti2–F17 | 1.850 | 1 | 0.822 | 0.94 | 0.91 |
| Ti1–F39 | 1.864 | 1 | 0.789 | 0.95 | 0.91 |
| Ti1–F26 | 1.873 | 1 | 0.764 | 0.96 | 0.92 |
| Ti2–F37 | 1.875 | 1 | 0.760 | 0.96 | 0.92 |
| Ti2–F15 | 1.875 | 1 | 0.760 | 0.96 | 0.92 |
| Ti1–F4 | 1.887 | 1 | 0.738 | 0.96 | 0.92 |
| Ti1–F6 | 1.932 | 1 | 0.641 | 0.99 | 0.95 |
| Ti2–F9 | 1.955 | 1 | 0.619 | 1.00 | 0.96 |
| Ti2–F6 | 1.988 | 1 | 0.547 | 0.99 | 0.99 |
| Ti1–F3 | 1.995 | 1 | 0.543 | 1.02 | 0.98 |
| Mn2–F35 | 1.701 | 1 | 1.173 | 0.85 | 0.85 |
| Mn3–F2 | 1.711 | 1 | 1.136 | 0.86 | 0.86 |
| Mn1–F1 | 1.712 | 1 | 1.176 | 0.86 | 0.86 |
| Mn1–F30 | 1.835 | 1 | 0.785 | 0.90 | 0.94 |
| Mn1–F29 | 1.874 | 1 | 0.689 | 0.92 | 0.96 |
| Mn1–F19 | 1.877 | 1 | 0.687 | 0.92 | 0.96 |
| Mn2–F10 | 1.880 | 1 | 0.637 | 0.92 | 0.96 |
| Mn3–F42 | 1.880 | 1 | 0.629 | 0.92 | 0.96 |
| Mn1–F22 | 1.889 | 1 | 0.648 | 0.93 | 0.96 |
| Mn1–F44 | 1.921 | 1 | 0.596 | 0.94 | 0.98 |
| Mn3–F28 | 1.930 | 1 | 0.600 | 0.96 | 0.96 |
| Mn2–F28 | 1.935 | 1 | 0.590 | 0.97 | 0.97 |
| Mn3–F15 | 1.952 | 1 | 0.547 | 0.98 | 0.98 |
| Mn2–F26 | 1.960 | 1 | 0.534 | 0.98 | 0.98 |
| Mn3–F37 | 1.966 | 1 | 0.526 | 0.98 | 0.98 |
| Mn2–F4 | 1.972 | 1 | 0.520 | 0.99 | 0.99 |
| Mn3–F39 | 2.041 | 1 | 0.430 | 1.02 | 1.02 |
| Sn1–F23 | 1.886 | 1 | 0.935 | 0.98 | 0.91 |
| Sn3–F34 | 1.889 | 1 | 0.927 | 0.98 | 0.91 |
| Sn1–F41 | 1.965 | 1 | 0.736 | 1.02 | 0.94 |
| Sn3–F5 | 1.972 | 1 | 0.721 | 1.03 | 0.95 |
| Sn1–F8 | 1.976 | 1 | 0.715 | 1.03 | 0.95 |
| Sn1–F38 | 1.995 | 1 | 0.683 | 1.04 | 0.96 |
| Sn1–F22 | 2.002 | 1 | 0.647 | 1.04 | 0.96 |
| Sn1–F44 | 2.005 | 1 | 0.651 | 1.04 | 0.96 |
| Sn3–F33 | 2.026 | 1 | 0.647 | 1.03 | 0.99 |
| Sn3–F11 | 2.030 | 1 | 0.618 | 1.06 | 0.97 |
| Sn2–F21 | 2.059 | 1 | 0.577 | 1.05 | 1.01 |
| Sn2–F18 | 2.063 | 1 | 0.589 | 1.05 | 1.01 |
| Sn2–F42 | 2.080 | 1 | 0.539 | 1.06 | 1.02 |
| Sn2–F16 | 2.082 | 1 | 0.566 | 1.06 | 1.02 |
| Sn2–F40 | 2.084 | 1 | 0.559 | 1.06 | 1.02 |
| Sn2–F14 | 2.086 | 1 | 0.540 | 1.06 | 1.02 |
| Sn2–F43 | 2.096 | 1 | 0.541 | 1.07 | 1.03 |
| Sn2–F31 | 2.100 | 1 | 0.523 | 1.07 | 1.03 |
| Sn3–F19 | 2.102 | 1 | 0.506 | 1.07 | 1.03 |
| Sn3–F27 | 2.115 | 1 | 0.515 | 1.08 | 1.04 |
| Sn3–F8 | 2.127 | 1 | 0.469 | 1.08 | 1.04 |
| Fe1–F25 | 1.906 | 1 | 0.650 | 0.95 | 0.95 |
| Fe1–F3 | 1.918 | 1 | 0.621 | 0.96 | 0.96 |
| Fe2–F20 | 1.925 | 1 | 0.618 | 0.96 | 0.96 |
| Fe1–F7 | 1.928 | 1 | 0.601 | 0.96 | 0.96 |
| Fe2–F31 | 1.929 | 1 | 0.608 | 0.96 | 0.96 |
| Fe2–F7 | 1.931 | 1 | 0.598 | 0.97 | 0.97 |
| Fe2–F10 | 1.939 | 1 | 0.581 | 0.97 | 0.97 |
| Fe2–F32 | 1.940 | 1 | 0.583 | 0.97 | 0.97 |
| Fe1–F32 | 1.947 | 1 | 0.572 | 0.97 | 0.97 |
| Fe2–F29 | 1.951 | 1 | 0.556 | 0.98 | 0.98 |
| Fe1–F14 | 1.952 | 1 | 0.566 | 0.98 | 0.98 |
| Fe1–F38 | 2.003 | 1 | 0.477 | 1.00 | 1.00 |
| Zr2–F12 | 1.905 | 1 | 0.969 | 1.01 | 0.90 |
| Zr1–F36 | 1.933 | 1 | 0.911 | 1.02 | 0.91 |
| Zr2–F27 | 2.103 | 1 | 0.564 | 1.09 | 1.01 |
| Zr1–F9 | 2.107 | 1 | 0.545 | 1.10 | 1.01 |
| Zr1–F43 | 2.108 | 1 | 0.560 | 1.10 | 1.01 |
| Zr1–F20 | 2.110 | 1 | 0.542 | 1.10 | 1.01 |
| Zr2–F11 | 2.114 | 1 | 0.515 | 1.12 | 0.99 |
| Zr2–F41 | 2.129 | 1 | 0.495 | 1.13 | 1.00 |
| Zr1–F21 | 2.139 | 1 | 0.486 | 1.11 | 1.03 |
| Zr2–F30 | 2.149 | 1 | 0.468 | 1.14 | 1.01 |
| Zr1–F5 | 2.153 | 1 | 0.459 | 1.14 | 1.01 |
| Zr2–F40 | 2.170 | 1 | 0.480 | 1.13 | 1.04 |
| Zr2–F33 | 2.171 | 1 | 0.472 | 1.13 | 1.04 |
| Zr2–F18 | 2.171 | 1 | 0.478 | 1.13 | 1.04 |
| Zr1–F16 | 2.183 | 1 | 0.462 | 1.14 | 1.05 |
| Zr1–F25 | 2.202 | 1 | 0.423 | 1.15 | 1.06 |

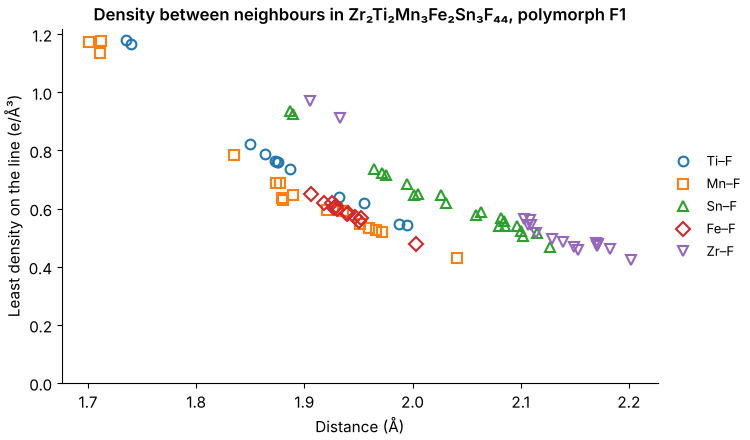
Ordering F1-6 (P1). The least electron density on the straight line between each pair of neighbours, against their distance.

This is the density in e/Å³ along the densest contact of each pair of elements, against the share of the way from the first atom to the second.

| Share | Ti–F, 1.74 Å | Mn–F, 1.71 Å | Sn–F, 1.89 Å | Fe–F, 1.91 Å | Zr–F, 1.90 Å |
| --- | --- | --- | --- | --- | --- |
| 0.15 | 19.5 | 23.3 | 39.8 | 27.3 | 53.5 |
| 0.20 | 10.5 | 16 | 24.8 | 17.5 | 13.7 |
| 0.25 | 7.97 | 10.3 | 15.2 | 9.22 | 6.31 |
| 0.30 | 5.37 | 5.87 | 7.89 | 4.46 | 4.21 |
| 0.35 | 3.34 | 3.24 | 3.89 | 2.17 | 2.84 |
| 0.40 | 2.08 | 1.92 | 2.01 | 1.15 | 1.87 |
| 0.45 | 1.42 | 1.34 | 1.22 | 0.748 | 1.28 |
| 0.50 | 1.19 | 1.18 | 0.954 | 0.65 | 1.01 |
| 0.55 | 1.26 | 1.29 | 0.977 | 0.746 | 0.992 |
| 0.60 | 1.62 | 1.66 | 1.23 | 1.03 | 1.22 |
| 0.65 | 2.3 | 2.32 | 1.74 | 1.57 | 1.74 |
| 0.70 | 3.43 | 3.38 | 2.6 | 2.49 | 2.66 |
| 0.75 | 5.19 | 5.02 | 4.03 | 4.02 | 4.2 |
| 0.80 | 7.73 | 7.33 | 6.23 | 6.44 | 6.62 |
| 0.85 | 11 | 10.3 | 9.22 | 9.75 | 9.95 |

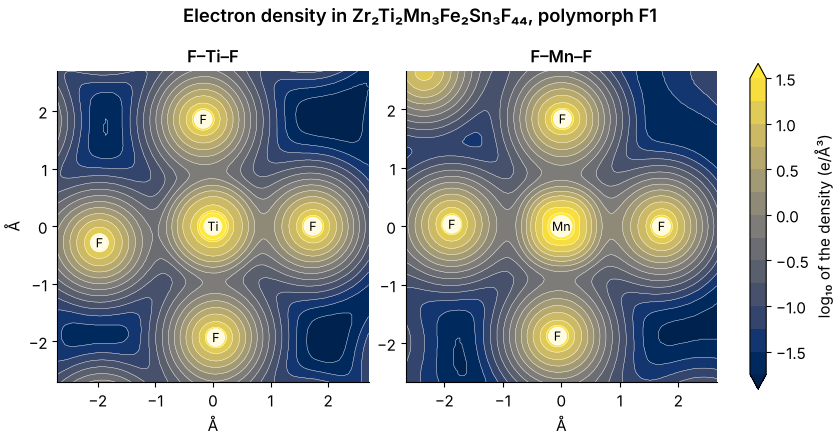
Ordering F1-6 (P1). The density of all electrons in planes through F–Ti–F and F–Mn–F, with contours a quarter of a decade apart. Atoms within 0.35 Å of a plane are labelled.

The electron localisation function, ELF, is near 1 where electrons pair, 0.5 in a uniform gas, and near 0 between closed shells. It was found from the smooth valence orbitals, as the mean of the two spins', on a grid of 48×54×80 points, so it is only qualitative near a nucleus, and means nothing inside the cores. These are its values along the same lines.

| Share | Ti–F | Mn–F | Sn–F | Fe–F | Zr–F |
| --- | --- | --- | --- | --- | --- |
| 0.25 | 0.82 | 0.65 | 0.02 | 0.67 | 0.84 |
| 0.30 | 0.80 | 0.57 | 0.07 | 0.57 | 0.85 |
| 0.35 | 0.68 | 0.44 | 0.15 | 0.38 | 0.80 |
| 0.40 | 0.48 | 0.28 | 0.21 | 0.20 | 0.64 |
| 0.45 | 0.28 | 0.19 | 0.25 | 0.12 | 0.39 |
| 0.50 | 0.23 | 0.24 | 0.29 | 0.17 | 0.24 |
| 0.55 | 0.35 | 0.43 | 0.40 | 0.36 | 0.29 |
| 0.60 | 0.57 | 0.66 | 0.57 | 0.59 | 0.49 |
| 0.65 | 0.75 | 0.77 | 0.72 | 0.76 | 0.69 |
| 0.70 | 0.80 | 0.77 | 0.78 | 0.82 | 0.79 |
| 0.75 | 0.78 | 0.74 | 0.75 | 0.81 | 0.80 |

| Pair | Mean ELF where the density is least |
| --- | --- |
| Ti–F | 0.17 |
| Mn–F | 0.14 |
| Sn–F | 0.21 |
| Fe–F | 0.16 |
| Zr–F | 0.15 |

Its maxima above 0.6 that lie over 0.45 Å from every nucleus mark bonding pairs, lone pairs, or the closed outer shell of an anion or a cation. One this close to a heavy atom can lie inside its core. In a void with almost no density the function is unreliable. Those over 0.5 Å beyond the nearest atom's covalent radius aren't listed. This is the highest beside each site.

| Nearest site | ELF | Fractional position | Distance (Å) | Next nearest | Its distance (Å) |
| --- | --- | --- | --- | --- | --- |
| Zr1 | 0.89 | 0.812 0.796 0.438 | 0.59 | F21 | 1.81 |
| Zr2 | 0.89 | 0.438 0.778 0.138 | 0.61 | F18 | 1.70 |
| F19 | 0.86 | 0.854 0.056 0.138 | 0.53 | Mn1 | 2.09 |
| F44 | 0.86 | 0.458 0.204 0.138 | 0.56 | Mn1 | 2.06 |
| F33 | 0.86 | 0.562 0.019 0.025 | 0.55 | F35 | 2.05 |
| F18 | 0.86 | 0.438 0.944 0.250 | 0.56 | Sn2 | 2.34 |
| F40 | 0.86 | 0.375 0.574 0.250 | 0.54 | Sn2 | 2.37 |
| F1 | 0.86 | 0.708 0.241 0.925 | 0.55 | Mn1 | 1.95 |
| F16 | 0.86 | 0.062 0.944 0.312 | 0.54 | Sn2 | 2.33 |
| F27 | 0.86 | 0.771 0.593 0.100 | 0.54 | F22 | 2.04 |
| F30 | 0.86 | 0.479 0.537 0.012 | 0.54 | Mn1 | 1.93 |
| F8 | 0.86 | 0.146 0.556 0.100 | 0.57 | F11 | 2.13 |
| F43 | 0.86 | 0.229 0.537 0.462 | 0.56 | F31 | 2.28 |
| F23 | 0.86 | 0.188 0.407 0.888 | 0.55 | F2 | 2.15 |
| F31 | 0.86 | 0.604 0.463 0.450 | 0.56 | Fe2 | 2.08 |
| F34 | 0.86 | 0.000 0.815 0.900 | 0.58 | Sn3 | 2.15 |
| F41 | 0.86 | 0.167 0.056 0.050 | 0.55 | F11 | 2.16 |
| F9 | 0.86 | 0.812 0.574 0.575 | 0.54 | Ti2 | 2.13 |
| F22 | 0.86 | 0.854 0.407 0.038 | 0.51 | Mn1 | 1.98 |
| F42 | 0.86 | 0.396 0.741 0.562 | 0.55 | Mn3 | 2.01 |
| Ti2 | 0.86 | 0.854 0.574 0.738 | 0.51 | F6 | 1.48 |
| F14 | 0.86 | 0.250 0.981 0.475 | 0.57 | Fe1 | 2.11 |
| F2 | 0.86 | 0.229 0.593 0.875 | 0.56 | Mn3 | 1.95 |
| F35 | 0.86 | 0.521 0.167 0.875 | 0.55 | Mn2 | 2.00 |
| F29 | 0.86 | 0.688 0.352 0.225 | 0.53 | Mn1 | 2.01 |
| F5 | 0.86 | 0.833 0.722 0.250 | 0.57 | Sn3 | 2.18 |
| F20 | 0.86 | 0.625 0.019 0.350 | 0.54 | Fe2 | 2.11 |
| Ti1 | 0.85 | 0.083 0.148 0.688 | 0.50 | F3 | 1.51 |
| F38 | 0.85 | 0.042 0.259 0.238 | 0.56 | Fe1 | 2.10 |
| F21 | 0.85 | 0.646 0.685 0.438 | 0.52 | Zr1 | 2.17 |
| F25 | 0.85 | 0.896 0.500 0.375 | 0.54 | Fe1 | 2.09 |
| F10 | 0.85 | 0.542 0.130 0.550 | 0.54 | Mn2 | 2.04 |
| F13 | 0.85 | 0.021 0.130 0.912 | 0.56 | Ti1 | 2.19 |
| F32 | 0.85 | 0.312 0.352 0.362 | 0.55 | Fe1 | 2.07 |
| F24 | 0.85 | 0.833 0.537 0.912 | 0.54 | F22 | 2.12 |
| F7 | 0.85 | 0.896 0.148 0.438 | 0.55 | Fe2 | 2.08 |
| F12 | 0.85 | 0.438 0.815 0.888 | 0.55 | Zr2 | 2.38 |
| F28 | 0.85 | 0.417 0.407 0.662 | 0.54 | Mn2 | 2.03 |
| F4 | 0.85 | 0.833 0.167 0.650 | 0.56 | Ti1 | 2.06 |
| F36 | 0.85 | 0.917 0.944 0.512 | 0.53 | Zr1 | 2.27 |
| F11 | 0.85 | 0.125 0.870 0.050 | 0.56 | Sn3 | 2.10 |
| F3 | 0.85 | 0.104 0.278 0.575 | 0.55 | Ti1 | 2.05 |
| F37 | 0.85 | 0.083 0.648 0.662 | 0.57 | Mn3 | 2.00 |
| F15 | 0.85 | 0.562 0.630 0.775 | 0.54 | Ti2 | 1.98 |
| F6 | 0.85 | 0.938 0.370 0.788 | 0.58 | Ti1 | 2.05 |
| F26 | 0.85 | 0.333 0.093 0.762 | 0.55 | Ti1 | 1.97 |
| F39 | 0.85 | 0.146 0.907 0.675 | 0.55 | Ti1 | 2.03 |
| F17 | 0.84 | 0.667 0.889 0.675 | 0.54 | Ti2 | 1.98 |
| Mn1 | 0.74 | 0.667 0.352 0.050 | 0.46 | F1 | 1.55 |
| Mn3 | 0.73 | 0.312 0.593 0.738 | 0.46 | F2 | 1.53 |
| Mn2 | 0.73 | 0.521 0.167 0.738 | 0.45 | F35 | 1.45 |

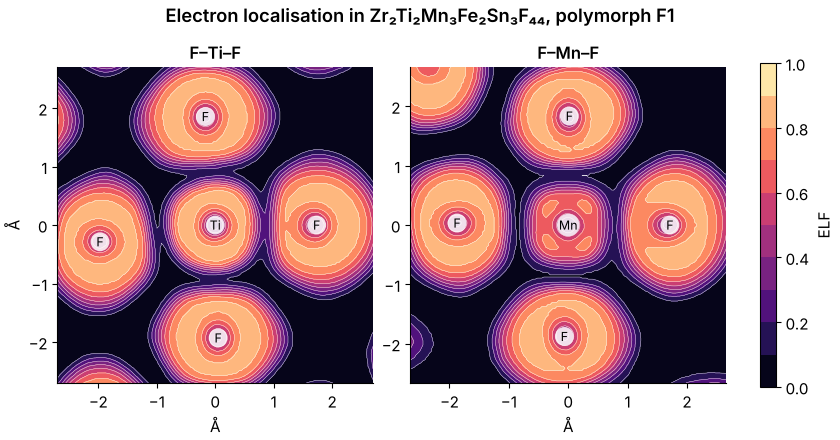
Ordering F1-6 (P1). The electron localisation function of the valence electrons in planes through F–Ti–F and F–Mn–F. Atoms within 0.35 Å of a plane are labelled, and values inside their cores mean nothing. Any specks or ragged edges where the density is low are numerical noise.

VASP averages an electron's electrostatic energy in the smooth density over a small sphere round each nucleus. Between atoms of one element, a lower energy tends to bind the core electrons more tightly. It isn't a core level, which also feels exchange and correlation, and the true shape of the atom's own shells inside its sphere. So calculated core levels can split by more or less. These are VASP's values in eV, with the atoms in order of atomic number.

```
 average (electrostatic) potential at core
       1-120.2957       2-119.0989       3-120.2517       4-120.6082       5-120.8802
       6-120.5835       7-120.1572       8-121.1412       9-120.2273      10-120.3378
      11-120.5002      12-119.1256      13-120.3451      14-120.1007      15-120.5690
      16-119.9298      17-120.5911      18-120.1007      19-121.1958      20-120.1663
      21-120.0744      22-121.5551      23-119.5155      24-120.3439      25-119.8887
      26-120.6066      27-120.5019      28-119.6808      29-120.8969      30-121.0243
      31-120.1575      32-120.2288      33-120.3131      34-119.3603      35-119.0855
      36-118.9391      37-120.6337      38-120.9659      39-120.5353      40-120.0629
      41-121.0123      42-120.2261      43-120.1004      44-121.6908      45-109.4983
      46-109.4900      47-101.1008      48 -98.3311      49 -98.3923      50 -97.7791
      51 -97.8159      52-112.7499      53-112.8217      54 -84.9058      55 -84.6101
      56 -84.6962
```

| Site | Energy at the core (eV) | Below the element's mean (eV) | Madelung potential of the Bader charges (V) | Of the nominal charges (V) |
| --- | --- | --- | --- | --- |
| Zr1 | -112.750 | -0.04 | -26.31 | -38.16 |
| Zr2 | -112.822 | +0.04 | -25.83 | -36.48 |
| Ti1 | -109.498 | 0.00 | -25.72 | -37.06 |
| Ti2 | -109.490 | 0.00 | -25.56 | -36.15 |
| Mn1 | -101.101 | +1.83 | -23.47 | -39.55 |
| Mn2 | -98.331 | -0.94 | -22.94 | -36.21 |
| Mn3 | -98.392 | -0.88 | -23.10 | -35.44 |
| Fe1 | -97.779 | -0.02 | -23.09 | -29.17 |
| Fe2 | -97.816 | +0.02 | -23.02 | -28.76 |
| Sn1 | -84.906 | +0.17 | -26.04 | -37.34 |
| Sn2 | -84.610 | -0.13 | -26.35 | -38.33 |
| Sn3 | -84.696 | -0.04 | -26.12 | -36.94 |
| F1 | -120.296 | -0.01 | +5.97 | +14.04 |
| F2 | -119.099 | -1.21 | +5.70 | +14.72 |
| F3 | -120.252 | -0.06 | +9.63 | +11.13 |
| F4 | -120.608 | +0.30 | +9.41 | +18.42 |
| F5 | -120.880 | +0.57 | +10.99 | +13.05 |
| F6 | -120.584 | +0.27 | +9.69 | +17.73 |
| F7 | -120.157 | -0.15 | +9.53 | +4.75 |
| F8 | -121.141 | +0.83 | +10.93 | +14.30 |
| F9 | -120.227 | -0.08 | +9.90 | +15.51 |
| F10 | -120.338 | +0.03 | +9.52 | +12.77 |
| F11 | -120.500 | +0.19 | +10.19 | +13.38 |
| F12 | -119.126 | -1.18 | +7.07 | +11.87 |
| F13 | -120.345 | +0.04 | +6.78 | +13.97 |
| F14 | -120.101 | -0.21 | +9.66 | +8.52 |
| F15 | -120.569 | +0.26 | +9.42 | +19.63 |
| F16 | -119.930 | -0.38 | +10.24 | +11.25 |
| F17 | -120.591 | +0.28 | +9.13 | +18.61 |
| F18 | -120.101 | -0.21 | +10.53 | +12.16 |
| F19 | -121.196 | +0.89 | +9.99 | +14.99 |
| F20 | -120.166 | -0.14 | +9.89 | +8.08 |
| F21 | -120.074 | -0.23 | +9.86 | +11.82 |
| F22 | -121.555 | +1.25 | +10.58 | +15.91 |
| F23 | -119.516 | -0.79 | +7.48 | +12.91 |
| F24 | -120.344 | +0.03 | +7.28 | +14.69 |
| F25 | -119.889 | -0.42 | +9.45 | +7.27 |
| F26 | -120.607 | +0.30 | +9.33 | +18.81 |
| F27 | -120.502 | +0.19 | +10.88 | +13.98 |
| F28 | -119.681 | -0.63 | +8.48 | +19.25 |
| F29 | -120.897 | +0.59 | +10.00 | +10.43 |
| F30 | -121.024 | +0.72 | +9.48 | +15.24 |
| F31 | -120.157 | -0.15 | +9.60 | +8.60 |
| F32 | -120.229 | -0.08 | +9.71 | +4.82 |
| F33 | -120.313 | 0.00 | +10.35 | +14.19 |
| F34 | -119.360 | -0.95 | +7.58 | +12.73 |
| F35 | -119.085 | -1.22 | +5.58 | +14.53 |
| F36 | -118.939 | -1.37 | +7.97 | +11.01 |
| F37 | -120.634 | +0.32 | +9.50 | +19.59 |
| F38 | -120.966 | +0.66 | +10.63 | +9.02 |
| F39 | -120.535 | +0.23 | +9.13 | +18.53 |
| F40 | -120.063 | -0.25 | +10.59 | +11.97 |
| F41 | -121.012 | +0.70 | +10.78 | +14.15 |
| F42 | -120.226 | -0.08 | +9.52 | +16.87 |
| F43 | -120.100 | -0.21 | +10.14 | +12.37 |
| F44 | -121.691 | +1.38 | +10.71 | +15.46 |

The Madelung potentials are Ewald sums over point charges at the other nuclei. A higher one binds electrons more tightly, but it leaves out the atom's own charge and the shapes of its neighbours, so it need not follow small shifts. Their energy, E = ½ Σ qV, is -9.36 eV per atom with the Bader charges and -19.60 with the nominal ones.

### Ordering F1-1 (P1)

The cell has 56 atoms, and these vectors in Å, which fix the axes x, y and z and all fractional coordinates: a₁ = (7.6393, 0.0028, 0.0075); a₂ = (3.7123, 7.7932, -0.0039); a₃ = (1.7739, 1.9798, 11.8279). The density is that of r²SCAN+rVV10 in VASP at 600 eV, on a 5×5×3 mesh of k-points, and is tabulated on a grid of 128×144×216 points. A Hubbard U − J of 4 eV on the d shell of Mn and 4 eV on the d shell of Fe is added, as calculated in VASP for this composition, chosen within the range tried to match half of HSE06's gap, and the structure is kept as it was relaxed, without a U and with the relaxation's own spins. That relaxation ended with no gap. The spins are in the lowest collinear order that was found for a cell of 56 atoms, with opposed sublattices.

```
       N       E                     dE             d eps       ncg     rms          rms(c)
DAV:   1     0.148948718408E+05    0.14895E+05   -0.19103E+05 86032   0.678E+03
DAV:   2     0.568058249774E+04   -0.92143E+04   -0.80954E+04 55120   0.186E+03
DAV:   3     0.105818174573E+04   -0.46224E+04   -0.43041E+04 72800   0.913E+02
DAV:   4    -0.305709064229E+03   -0.13639E+04   -0.12336E+04 88016   0.626E+02
DAV:   5    -0.639966826081E+03   -0.33426E+03   -0.31464E+03 88480   0.465E+02
DAV:   6    -0.735965061305E+03   -0.95998E+02   -0.92868E+02 89976   0.254E+02    0.651E+01
DAV:   7    -0.527351536815E+03    0.20861E+03   -0.37689E+02 89552   0.188E+02    0.429E+01
DAV:   8    -0.515537648733E+03    0.11814E+02   -0.14146E+02 89984   0.116E+02    0.285E+01
DAV:   9    -0.515221463360E+03    0.31619E+00   -0.67125E+01 89984   0.958E+01    0.206E+01
DAV:  10    -0.517081299205E+03   -0.18598E+01   -0.21911E+01 89184   0.476E+01    0.167E+01
DAV:  11    -0.517937833125E+03   -0.85653E+00   -0.10074E+01 88992   0.336E+01    0.671E+00
DAV:  12    -0.518092029208E+03   -0.15420E+00   -0.37701E+00 86528   0.250E+01    0.416E+00
DAV:  13    -0.518178891173E+03   -0.86862E-01   -0.12018E+00 89888   0.824E+00    0.321E+00
DAV:  14    -0.518202427881E+03   -0.23537E-01   -0.31475E-01 88984   0.558E+00    0.265E+00
DAV:  15    -0.518190491859E+03    0.11936E-01   -0.11125E-01 88320   0.356E+00    0.167E+00
DAV:  16    -0.518187017555E+03    0.34743E-02   -0.78301E-02 89792   0.311E+00    0.496E-01
DAV:  17    -0.518187386284E+03   -0.36873E-03   -0.43013E-02 83488   0.203E+00    0.468E-01
DAV:  18    -0.518185606135E+03    0.17801E-02   -0.15011E-02 89960   0.161E+00    0.257E-01
DAV:  19    -0.518185828521E+03   -0.22239E-03   -0.11195E-02 89856   0.107E+00    0.114E-01
DAV:  20    -0.518185651865E+03    0.17666E-03   -0.29447E-03 89616   0.666E-01    0.954E-02
DAV:  21    -0.518185765435E+03   -0.11357E-03   -0.26938E-03 89600   0.466E-01    0.881E-02
DAV:  22    -0.518185788903E+03   -0.23468E-04   -0.65438E-04 81656   0.241E-01    0.420E-02
DAV:  23    -0.518185774642E+03    0.14261E-04   -0.13183E-04 51984   0.144E-01
   1 F= -.51818577E+03 E0= -.51818577E+03  d E =-.344943E-05  mag=    11.0002
```

This is critic2's table, with the atoms in order of atomic number. Volumes are in bohr³, each of 0.14818 Å³. The last column has the valence electrons in each basin, and the columns cp, ncp and mult, which label the sites, aren't used. Nor are Pop and Lap, the sums of the whole density and its Laplacian, which the cusps spoil.

```
* Integrated atomic properties
# Integrable properties 1 to 4
# Id   cp   ncp   Name  Z   mult     Volume            Pop             Lap          electrons
  1    1    1      F    9   --   9.44147978E+01  9.47719905E+00 -8.55922838E-01  7.49963630E+00
  2    2    2      F    9   --   9.69740380E+01  9.59113003E+00 -3.54391042E+00  7.60392043E+00
  3    3    3      F    9   --   1.03395227E+02  9.69929584E+00 -4.86041653E-01  7.72859940E+00
  4    4    4      F    9   --   9.97795143E+01  9.67466221E+00 -4.13920784E+00  7.69297551E+00
  5    5    5      F    9   --   8.84453415E+01  9.71838539E+00  2.16068413E-01  7.73267850E+00
  6    6    6      F    9   --   9.15392498E+01  9.65785465E+00  8.28874010E-01  7.69549462E+00
  7    7    7      F    9   --   9.48872357E+01  9.71967249E+00 -2.41645955E+00  7.72844192E+00
  8    8    8      F    9   --   9.21961966E+01  9.72141374E+00  1.04366454E+00  7.72728876E+00
  9    9    9      F    9   --   9.52897669E+01  9.72704587E+00  6.88293316E-01  7.72179652E+00
  10   10   10     F    9   --   1.01925476E+02  9.73877809E+00 -1.26730607E-01  7.73093808E+00
  11   11   11     F    9   --   8.50792763E+01  9.84188439E+00  1.33556673E+01  7.73427373E+00
  12   12   12     F    9   --   1.01856300E+02  9.66342164E+00  1.05033411E-01  7.66639010E+00
  13   13   13     F    9   --   9.48156419E+01  9.59085438E+00 -7.98284135E-02  7.55489016E+00
  14   14   14     F    9   --   9.70647699E+01  9.71471867E+00  8.42006668E-01  7.73695793E+00
  15   15   15     F    9   --   9.53951977E+01  9.67462252E+00  4.77395081E+00  7.68608196E+00
  16   16   16     F    9   --   8.84232566E+01  9.73042261E+00 -1.07870812E-01  7.73912229E+00
  17   17   17     F    9   --   9.65515821E+01  9.68807332E+00 -1.66035163E-01  7.67634152E+00
  18   18   18     F    9   --   8.64799845E+01  9.76512464E+00  3.25347635E-01  7.72749337E+00
  19   19   19     F    9   --   8.83911357E+01  9.66904709E+00 -1.54072022E+00  7.67265604E+00
  20   20   20     F    9   --   9.43273039E+01  9.69951846E+00  2.38965703E-02  7.73335982E+00
  21   21   21     F    9   --   9.11003987E+01  9.76311691E+00 -3.89858205E+00  7.74046867E+00
  22   22   22     F    9   --   8.19252375E+01  9.75886611E+00  8.11578520E+00  7.67521234E+00
  23   23   23     F    9   --   9.90943949E+01  9.64940546E+00 -1.11112233E+00  7.66084574E+00
  24   24   24     F    9   --   9.22821609E+01  9.62859010E+00  4.30452936E-01  7.57082029E+00
  25   25   25     F    9   --   9.83276308E+01  9.83489395E+00  3.47717246E-01  7.73868576E+00
  26   26   26     F    9   --   9.54985999E+01  9.72905616E+00  3.94495821E+00  7.68385595E+00
  27   27   27     F    9   --   8.91609645E+01  9.71222463E+00  3.10913379E+00  7.73305198E+00
  28   28   28     F    9   --   1.04830504E+02  9.75250041E+00 -2.39708010E+00  7.73746604E+00
  29   29   29     F    9   --   9.18251528E+01  9.66701305E+00  7.00042617E-01  7.69455465E+00
  30   30   30     F    9   --   8.07697834E+01  9.61518093E+00  7.31190857E-01  7.63106131E+00
  31   31   31     F    9   --   9.72775798E+01  9.82636876E+00  1.30043536E+00  7.73032036E+00
  32   32   32     F    9   --   9.99231536E+01  9.73713667E+00  4.19383812E+00  7.73810147E+00
  33   33   33     F    9   --   7.88301504E+01  9.72463798E+00  3.53123993E+00  7.72371837E+00
  34   34   34     F    9   --   9.82870534E+01  9.66951117E+00 -6.77705577E-01  7.66702565E+00
  35   35   35     F    9   --   9.08536996E+01  9.55925644E+00  1.06685028E-01  7.58949489E+00
  36   36   36     F    9   --   9.46474150E+01  9.69887418E+00  2.83763849E-01  7.69583988E+00
  37   37   37     F    9   --   9.16470712E+01  9.68036599E+00 -1.00097962E+01  7.68663630E+00
  38   38   38     F    9   --   9.99753008E+01  9.77241594E+00  1.57567175E-01  7.73685356E+00
  39   39   39     F    9   --   1.00045402E+02  9.67679340E+00 -1.62816825E+00  7.68316481E+00
  40   40   40     F    9   --   8.81759201E+01  9.69251324E+00 -4.07364648E-02  7.72544268E+00
  41   41   41     F    9   --   8.46109380E+01  9.71727807E+00 -4.50119248E+00  7.72139865E+00
  42   42   42     F    9   --   9.25108391E+01  9.75317906E+00 -2.98072063E+00  7.72899961E+00
  43   43   43     F    9   --   9.04767900E+01  9.73950032E+00  1.79145779E+00  7.73017341E+00
  44   44   44     F    9   --   9.13439473E+01  9.67249505E+00  7.23053566E+00  7.68049849E+00
  45   45   45     Ti   22  --   4.50961195E+01  1.90555023E+01  3.95153112E-01  9.45360181E+00
  46   46   46     Ti   22  --   4.47828202E+01  1.95396707E+01  2.93667403E-01  9.44988958E+00
  47   47   47     Mn   25  --   4.27924876E+01  2.25344932E+01 -4.16624481E+00  1.26660864E+01
  48   48   48     Mn   25  --   4.98196473E+01  2.29233866E+01  3.35344553E+00  1.28926061E+01
  49   49   49     Mn   25  --   4.94543723E+01  3.11209885E+01  8.75631762E+00  1.28823427E+01
  50   50   50     Fe   26  --   4.87646938E+01  2.44220639E+01 -2.01437183E+00  1.37783272E+01
  51   51   51     Fe   26  --   4.82012584E+01  2.31134304E+01 -1.81253066E+00  1.37755388E+01
  52   52   52     Zr   40  --   6.33230396E+01  3.61923148E+01  1.75207136E+00  9.09542999E+00
  53   53   53     Zr   40  --   6.24211117E+01  3.59149997E+01  1.98040715E-01  9.07385196E+00
  54   54   54     Sn   50  --   6.40053857E+01  4.74418069E+01 -7.65478753E+00  1.11442649E+01
  55   55   55     Sn   50  --   6.22631869E+01  4.60298348E+01 -6.88006004E+00  1.11463910E+01
  56   56   56     Sn   50  --   5.96491233E+01  4.55943290E+01 -9.69047573E+00  1.11486437E+01
------------------------------------------------------------------------------------------------
  Sum                            4.75122463E+03  8.00677120E+02 -6.85140833E-12  4.75000002E+02
```

critic2 took 14.2 s, reading the grids included, with 16 threads (AMD EPYC).

The basins hold 475.000 of the cell's 475 valence electrons, and fill 704.06 of its 704.06 Å³. An atom's charge is the valence count that the calculation gives it, less the electrons N in its basin. Its radius is that of a sphere of the basin's volume.

The moments are sums of VASP's spin density in soft-edged spheres round the atoms, as large as can be without overlapping (radii Mn 0.77 Å, Fe 0.86 Å). They miss the spin between the spheres, so they can lie below VASP's projected moments.

| Site | Atoms | Fractional position | Valence | N | Charge (e) | Volume (Å³) | Radius (Å) | Moment in a sphere (μB) |
| --- | --- | --- | --- | --- | --- | --- | --- | --- |
| Zr1 | 1 | 0.888 0.757 0.415 | 12 | 9.095 | +2.905 | 9.38 | 1.31 | 0.00 |
| Zr2 | 1 | 0.354 0.745 0.388 | 12 | 9.074 | +2.926 | 9.25 | 1.30 | 0.00 |
| Ti1 | 1 | 0.069 0.138 0.730 | 12 | 9.454 | +2.546 | 6.68 | 1.17 | +0.01 |
| Ti2 | 1 | 0.817 0.639 0.737 | 12 | 9.450 | +2.550 | 6.64 | 1.17 | +0.02 |
| Mn1 | 1 | 0.658 0.307 0.074 | 15 | 12.666 | +2.334 | 6.34 | 1.15 | +2.49 |
| Mn2 | 1 | 0.571 0.146 0.711 | 15 | 12.893 | +2.107 | 7.38 | 1.21 | +3.18 |
| Mn3 | 1 | 0.320 0.639 0.722 | 15 | 12.882 | +2.118 | 7.33 | 1.20 | +3.17 |
| Fe1 | 1 | 0.108 0.249 0.403 | 16 | 13.778 | +2.222 | 7.23 | 1.20 | -4.15 |
| Fe2 | 1 | 0.612 0.247 0.393 | 16 | 13.775 | +2.225 | 7.14 | 1.19 | +4.15 |
| Sn1 | 1 | 0.163 0.305 0.066 | 14 | 11.144 | +2.856 | 9.48 | 1.31 | 0.00 |
| Sn2 | 1 | 0.877 0.817 0.071 | 14 | 11.146 | +2.854 | 9.23 | 1.30 | 0.00 |
| Sn3 | 1 | 0.425 0.796 0.091 | 14 | 11.149 | +2.851 | 8.84 | 1.28 | 0.00 |
| F1 | 1 | 0.670 0.310 0.932 | 7 | 7.500 | -0.500 | 13.99 | 1.49 | +0.05 |
| F2 | 1 | 0.294 0.603 0.867 | 7 | 7.604 | -0.604 | 14.37 | 1.51 | +0.01 |
| F3 | 1 | 0.095 0.226 0.563 | 7 | 7.729 | -0.729 | 15.32 | 1.54 | -0.08 |
| F4 | 1 | 0.833 0.149 0.693 | 7 | 7.693 | -0.693 | 14.79 | 1.52 | +0.02 |
| F5 | 1 | 0.872 0.769 0.237 | 7 | 7.733 | -0.733 | 13.11 | 1.46 | 0.00 |
| F6 | 1 | 0.941 0.385 0.738 | 7 | 7.696 | -0.696 | 13.56 | 1.48 | 0.00 |
| F7 | 1 | 0.877 0.209 0.406 | 7 | 7.728 | -0.728 | 14.06 | 1.50 | 0.00 |
| F8 | 1 | 0.078 0.552 0.079 | 7 | 7.727 | -0.727 | 13.66 | 1.48 | 0.00 |
| F9 | 1 | 0.837 0.627 0.574 | 7 | 7.722 | -0.722 | 14.12 | 1.50 | 0.00 |
| F10 | 1 | 0.569 0.176 0.552 | 7 | 7.731 | -0.731 | 15.10 | 1.53 | +0.08 |
| F11 | 1 | 0.148 0.805 0.083 | 7 | 7.734 | -0.734 | 12.61 | 1.44 | 0.00 |
| F12 | 1 | 0.437 0.837 0.931 | 7 | 7.666 | -0.666 | 15.09 | 1.53 | -0.01 |
| F13 | 1 | 0.040 0.096 0.876 | 7 | 7.555 | -0.555 | 14.05 | 1.50 | 0.00 |
| F14 | 1 | 0.258 0.997 0.423 | 7 | 7.737 | -0.737 | 14.38 | 1.51 | -0.06 |
| F15 | 1 | 0.576 0.637 0.731 | 7 | 7.686 | -0.686 | 14.14 | 1.50 | +0.02 |
| F16 | 1 | 0.081 0.875 0.321 | 7 | 7.739 | -0.739 | 13.10 | 1.46 | 0.00 |
| F17 | 1 | 0.698 0.879 0.713 | 7 | 7.676 | -0.676 | 14.31 | 1.51 | +0.01 |
| F18 | 1 | 0.420 0.891 0.237 | 7 | 7.728 | -0.728 | 12.82 | 1.45 | 0.00 |
| F19 | 1 | 0.819 0.070 0.099 | 7 | 7.673 | -0.673 | 13.10 | 1.46 | 0.00 |
| F20 | 1 | 0.690 0.015 0.363 | 7 | 7.733 | -0.733 | 13.98 | 1.49 | +0.07 |
| F21 | 1 | 0.616 0.749 0.411 | 7 | 7.740 | -0.740 | 13.50 | 1.48 | 0.00 |
| F22 | 1 | 0.882 0.347 0.061 | 7 | 7.675 | -0.675 | 12.14 | 1.43 | 0.00 |
| F23 | 1 | 0.198 0.335 0.907 | 7 | 7.661 | -0.661 | 14.68 | 1.52 | 0.00 |
| F24 | 1 | 0.814 0.597 0.883 | 7 | 7.571 | -0.571 | 13.67 | 1.48 | 0.00 |
| F25 | 1 | 0.961 0.493 0.385 | 7 | 7.739 | -0.739 | 14.57 | 1.52 | -0.09 |
| F26 | 1 | 0.314 0.137 0.723 | 7 | 7.684 | -0.684 | 14.15 | 1.50 | +0.02 |
| F27 | 1 | 0.718 0.657 0.114 | 7 | 7.733 | -0.733 | 13.21 | 1.47 | 0.00 |
| F28 | 1 | 0.448 0.396 0.703 | 7 | 7.737 | -0.737 | 15.53 | 1.55 | +0.06 |
| F29 | 1 | 0.650 0.308 0.228 | 7 | 7.695 | -0.695 | 13.61 | 1.48 | +0.06 |
| F30 | 1 | 0.502 0.537 0.052 | 7 | 7.631 | -0.631 | 11.97 | 1.42 | 0.00 |
| F31 | 1 | 0.548 0.479 0.417 | 7 | 7.730 | -0.730 | 14.42 | 1.51 | +0.07 |
| F32 | 1 | 0.347 0.283 0.375 | 7 | 7.738 | -0.738 | 14.81 | 1.52 | 0.00 |
| F33 | 1 | 0.590 0.958 0.056 | 7 | 7.724 | -0.724 | 11.68 | 1.41 | 0.00 |
| F34 | 1 | 0.918 0.840 0.912 | 7 | 7.667 | -0.667 | 14.56 | 1.51 | 0.00 |
| F35 | 1 | 0.573 0.108 0.854 | 7 | 7.590 | -0.590 | 13.46 | 1.48 | 0.00 |
| F36 | 1 | 0.923 0.881 0.520 | 7 | 7.696 | -0.696 | 14.03 | 1.50 | 0.00 |
| F37 | 1 | 0.064 0.639 0.711 | 7 | 7.687 | -0.687 | 13.58 | 1.48 | +0.02 |
| F38 | 1 | 0.117 0.264 0.233 | 7 | 7.737 | -0.737 | 14.81 | 1.52 | -0.04 |
| F39 | 1 | 0.187 0.905 0.711 | 7 | 7.683 | -0.683 | 14.83 | 1.52 | +0.01 |
| F40 | 1 | 0.387 0.636 0.238 | 7 | 7.725 | -0.725 | 13.07 | 1.46 | 0.00 |
| F41 | 1 | 0.217 0.059 0.075 | 7 | 7.721 | -0.721 | 12.54 | 1.44 | 0.00 |
| F42 | 1 | 0.350 0.700 0.564 | 7 | 7.729 | -0.729 | 13.71 | 1.48 | +0.01 |
| F43 | 1 | 0.183 0.602 0.444 | 7 | 7.730 | -0.730 | 13.41 | 1.47 | 0.00 |
| F44 | 1 | 0.430 0.266 0.103 | 7 | 7.681 | -0.681 | 13.54 | 1.48 | -0.01 |

For an error bar the charges were found again in r²SCAN+U with lighter settings: 500 eV, a 2×2×1 mesh, a grid of 108×120×180 points and no rVV10.

```
* Integrated atomic properties
# Integrable properties 1 to 4
# Id   cp   ncp   Name  Z   mult     Volume            Pop             Lap          electrons
  1    1    1      F    9   --   9.41789033E+01  9.46020046E+00  8.34426876E-01  7.49599216E+00
  2    2    2      F    9   --   9.64920226E+01  9.60547339E+00  5.06381303E-02  7.59989541E+00
  3    3    3      F    9   --   1.03375742E+02  9.70470767E+00  3.29536985E-02  7.72778964E+00
  4    4    4      F    9   --   9.98074948E+01  9.74612022E+00  9.30852737E-01  7.69266762E+00
  5    5    5      F    9   --   8.82211023E+01  9.69960010E+00 -1.78970174E+00  7.73320587E+00
  6    6    6      F    9   --   9.14157451E+01  9.70706473E+00  4.60917270E-01  7.69587805E+00
  7    7    7      F    9   --   9.49758594E+01  9.82831700E+00  6.69700255E-01  7.72741524E+00
  8    8    8      F    9   --   9.21976766E+01  9.67633157E+00 -3.98840721E-01  7.72774222E+00
  9    9    9      F    9   --   9.46966610E+01  9.66538795E+00 -4.95304876E-01  7.72190671E+00
  10   10   10     F    9   --   1.01327290E+02  9.67594166E+00  1.23402314E-01  7.72885079E+00
  11   11   11     F    9   --   8.55136108E+01  9.73491733E+00 -1.03275628E+01  7.73517285E+00
  12   12   12     F    9   --   1.01413569E+02  9.60552262E+00 -9.94337407E-02  7.66565772E+00
  13   13   13     F    9   --   9.45210961E+01  9.49530310E+00  6.13640837E-02  7.55172795E+00
  14   14   14     F    9   --   9.71894164E+01  9.73953228E+00  2.91161599E-01  7.73789237E+00
  15   15   15     F    9   --   9.58759801E+01  9.63292305E+00 -1.14998799E-01  7.68628087E+00
  16   16   16     F    9   --   8.83687908E+01  9.73836979E+00  5.57790759E-02  7.74095658E+00
  17   17   17     F    9   --   9.65630426E+01  9.61519705E+00  2.35322443E-01  7.67608335E+00
  18   18   18     F    9   --   8.64774711E+01  9.69238120E+00 -3.36156202E-01  7.72891026E+00
  19   19   19     F    9   --   8.84603088E+01  9.63861994E+00  3.10641524E-01  7.67249900E+00
  20   20   20     F    9   --   9.42999267E+01  9.68029414E+00  9.48602805E-02  7.73369977E+00
  21   21   21     F    9   --   9.18537230E+01  9.72715993E+00  7.24927176E+00  7.74213581E+00
  22   22   22     F    9   --   8.20423291E+01  9.68716617E+00 -1.05924060E+01  7.67446264E+00
  23   23   23     F    9   --   9.85662222E+01  9.60087225E+00 -4.14711980E-01  7.65913866E+00
  24   24   24     F    9   --   9.18868947E+01  9.56233255E+00 -4.29790468E-01  7.56751229E+00
  25   25   25     F    9   --   9.82155873E+01  9.74586229E+00  5.07706727E-01  7.73888083E+00
  26   26   26     F    9   --   9.57031317E+01  9.66121725E+00  1.78156714E+00  7.68350692E+00
  27   27   27     F    9   --   8.95071781E+01  9.67341843E+00  2.06229836E-01  7.73493551E+00
  28   28   28     F    9   --   1.04867628E+02  9.67143978E+00 -2.37045835E-01  7.73736933E+00
  29   29   29     F    9   --   9.16685416E+01  9.85298514E+00  2.10466601E+00  7.69313149E+00
  30   30   30     F    9   --   8.08002831E+01  9.57628981E+00  2.42663751E+00  7.63034709E+00
  31   31   31     F    9   --   9.73767902E+01  9.70703030E+00 -9.99269718E-01  7.73098651E+00
  32   32   32     F    9   --   9.99465477E+01  9.67814455E+00  9.57402759E-01  7.73731386E+00
  33   33   33     F    9   --   7.91222548E+01  9.75235038E+00  2.55311664E+00  7.72589645E+00
  34   34   34     F    9   --   9.80253734E+01  9.78402103E+00 -1.78094756E+00  7.66621263E+00
  35   35   35     F    9   --   9.06917682E+01  9.70413131E+00  1.88996972E-01  7.58606888E+00
  36   36   36     F    9   --   9.45478420E+01  9.63562242E+00  4.55533432E-01  7.69546487E+00
  37   37   37     F    9   --   9.19933484E+01  9.70461861E+00  1.59007643E+00  7.68660498E+00
  38   38   38     F    9   --   9.96370413E+01  9.70492239E+00 -7.37243426E-01  7.73677572E+00
  39   39   39     F    9   --   9.99144070E+01  9.71793111E+00 -1.09134395E+00  7.68267235E+00
  40   40   40     F    9   --   8.82813779E+01  9.73483067E+00  4.65237514E-01  7.72706051E+00
  41   41   41     F    9   --   8.46127897E+01  9.66986844E+00  1.97223657E+00  7.72221416E+00
  42   42   42     F    9   --   9.20933377E+01  9.72329550E+00  8.72356199E-01  7.72838196E+00
  43   43   43     F    9   --   9.05429417E+01  9.79502419E+00  1.19806335E-01  7.73236955E+00
  44   44   44     F    9   --   9.15599956E+01  9.62492740E+00 -5.89851564E+00  7.68026958E+00
  45   45   45     Ti   22  --   4.51473484E+01  1.85536917E+01 -1.29563921E+00  9.45734291E+00
  46   46   46     Ti   22  --   4.48182297E+01  1.87024960E+01 -7.13219494E-01  9.45337879E+00
  47   47   47     Mn   25  --   4.28570044E+01  2.47379555E+01  8.61079003E+00  1.26745429E+01
  48   48   48     Mn   25  --   4.99208112E+01  2.21175269E+01 -1.55035284E+00  1.28969196E+01
  49   49   49     Mn   25  --   4.95569776E+01  2.21805914E+01 -2.16573358E-01  1.28868236E+01
  50   50   50     Fe   26  --   4.88623394E+01  2.26678604E+01 -2.68135410E-01  1.37808605E+01
  51   51   51     Fe   26  --   4.82926415E+01  2.28355948E+01 -7.13766468E-01  1.37783086E+01
  52   52   52     Zr   40  --   6.32243131E+01  3.72917103E+01 -4.93251012E+00  9.08954643E+00
  53   53   53     Zr   40  --   6.23167686E+01  3.55967256E+01 -2.71259455E+00  9.06657193E+00
  54   54   54     Sn   50  --   6.41471886E+01  4.54635017E+01  4.54797211E+00  1.11446027E+01
  55   55   55     Sn   50  --   6.23300767E+01  4.59437361E+01  5.54232301E+00  1.11443841E+01
  56   56   56     Sn   50  --   5.96431780E+01  4.52622461E+01  1.19813868E+00  1.11445137E+01
  57    --   --    ??   --  --   2.01590167E-01  4.89306100E-04  2.37600427E-01  4.89126843E-04
  58    --   --    ??   --  --   1.46579452E-01  3.20001574E-04 -1.12303689E-01  3.19633005E-04
  59    --   --    ??   --  --   1.15585242E-01  2.62978690E-04  7.96246751E-03  2.63086997E-04
  60    --   --    ??   --  --   3.35825926E-01  7.35008326E-04  1.69851585E-01  7.34867710E-04
  61    --   --    ??   --  --   1.01007689E-01  1.91980694E-04  7.17276062E-02  1.91806831E-04
  62    --   --    ??   --  --   9.30046498E-02  1.51600906E-04  1.70962577E-01  1.51272581E-04
  63    --   --    ??   --  --   2.85112172E-01  1.18864531E-04  9.81780112E-02  1.17636538E-04
------------------------------------------------------------------------------------------------
  Sum                            4.75122463E+03  7.87393573E+02  1.10443599E-12  4.75000000E+02
```

critic2 took 12.6 s, reading the grids included, with 16 threads (AMD EPYC).

Then they were found with those settings in the hybrid HSE06, with no U.

```
       N       E                     dE             d eps       ncg     rms          rms(c)
DAV:   1    -0.433755802751E+03   -0.43376E+03   -0.77527E+00  7808   0.375E+01    0.237E+00
DAV:   2    -0.433879525890E+03   -0.12372E+00   -0.13115E+00  8192   0.953E+00    0.182E+00
DAV:   3    -0.433886408852E+03   -0.68830E-02   -0.33662E-01  8112   0.497E+00    0.136E+00
DAV:   4    -0.433896051762E+03   -0.96429E-02   -0.13190E-01  8000   0.285E+00    0.101E+00
DAV:   5    -0.433901126358E+03   -0.50746E-02   -0.54533E-02  7416   0.191E+00    0.813E-01
DAV:   6    -0.433902960873E+03   -0.18345E-02   -0.23533E-02  6400   0.120E+00    0.622E-01
DAV:   7    -0.433904085926E+03   -0.11251E-02   -0.10616E-02  5016   0.867E-01    0.488E-01
DAV:   8    -0.433904550667E+03   -0.46474E-03   -0.42774E-03  3240   0.650E-01    0.379E-01
DAV:   9    -0.433905030969E+03   -0.48030E-03   -0.31496E-03  2920   0.548E-01    0.300E-01
DAV:  10    -0.433905321740E+03   -0.29077E-03   -0.19779E-03  2744   0.497E-01    0.235E-01
DAV:  11    -0.433905591225E+03   -0.26948E-03   -0.16599E-03  2704   0.472E-01    0.188E-01
DAV:  12    -0.433905847554E+03   -0.25633E-03   -0.14247E-03  2680   0.463E-01    0.149E-01
DAV:  13    -0.433906065667E+03   -0.21811E-03   -0.13235E-03  2656   0.441E-01    0.120E-01
DAV:  14    -0.433906215289E+03   -0.14962E-03   -0.10781E-03  2560   0.432E-01
   1 F= -.43390622E+03 E0= -.43390622E+03  d E =-.184062E-15  mag=    11.0000
```

```
* Integrated atomic properties
# Integrable properties 1 to 4
# Id   cp   ncp   Name  Z   mult     Volume            Pop             Lap          electrons
  1    1    1      F    9   --   9.39948274E+01  9.44872149E+00  1.10983921E+00  7.48498862E+00
  2    2    2      F    9   --   9.62779075E+01  9.59636054E+00  5.11395315E-02  7.59112390E+00
  3    3    3      F    9   --   1.03288014E+02  9.70837090E+00  3.87229159E-02  7.73146941E+00
  4    4    4      F    9   --   9.99689427E+01  9.75926401E+00  7.54670078E-01  7.70593405E+00
  5    5    5      F    9   --   8.82397824E+01  9.70579820E+00 -1.73681028E+00  7.73937754E+00
  6    6    6      F    9   --   9.15113837E+01  9.72654290E+00  4.65662068E-01  7.71565301E+00
  7    7    7      F    9   --   9.46827224E+01  9.82212515E+00  7.38716777E-01  7.72076859E+00
  8    8    8      F    9   --   9.23630126E+01  9.68149609E+00 -3.58568519E-01  7.73288192E+00
  9    9    9      F    9   --   9.48761399E+01  9.68063740E+00 -5.15653868E-01  7.73732319E+00
  10   10   10     F    9   --   1.01150733E+02  9.67265725E+00  1.23229755E-01  7.72525967E+00
  11   11   11     F    9   --   8.55007994E+01  9.74034669E+00 -1.04389469E+01  7.74044795E+00
  12   12   12     F    9   --   1.01589051E+02  9.61326912E+00 -4.74282143E-02  7.67322962E+00
  13   13   13     F    9   --   9.50070772E+01  9.51827046E+00  8.43434036E-02  7.57504772E+00
  14   14   14     F    9   --   9.72479444E+01  9.74396824E+00  2.69117944E-01  7.74204454E+00
  15   15   15     F    9   --   9.59030643E+01  9.64599448E+00 -2.76621998E-01  7.69949638E+00
  16   16   16     F    9   --   8.86370935E+01  9.75112795E+00  5.66754960E-02  7.75351893E+00
  17   17   17     F    9   --   9.67429255E+01  9.63065976E+00  2.29565834E-01  7.69162075E+00
  18   18   18     F    9   --   8.66813539E+01  9.70201199E+00 -3.62407619E-01  7.73827881E+00
  19   19   19     F    9   --   8.84532815E+01  9.63976989E+00  8.28124694E-02  7.67352879E+00
  20   20   20     F    9   --   9.43255794E+01  9.68364758E+00  7.55543183E-02  7.73664992E+00
  21   21   21     F    9   --   9.19911338E+01  9.73909684E+00  6.64909574E+00  7.75419109E+00
  22   22   22     F    9   --   8.18770965E+01  9.68587388E+00 -1.04999616E+01  7.67313594E+00
  23   23   23     F    9   --   9.87518642E+01  9.60804381E+00 -4.29419487E-01  7.66642967E+00
  24   24   24     F    9   --   9.23694164E+01  9.58516325E+00 -4.28825840E-01  7.59070971E+00
  25   25   25     F    9   --   9.81480217E+01  9.74665245E+00  6.56025290E-01  7.73951635E+00
  26   26   26     F    9   --   9.57484247E+01  9.67454613E+00  1.70912683E+00  7.69689402E+00
  27   27   27     F    9   --   8.97517861E+01  9.67982717E+00  4.88030703E-01  7.74117865E+00
  28   28   28     F    9   --   1.04685081E+02  9.67053692E+00 -2.21451170E-01  7.73654734E+00
  29   29   29     F    9   --   9.15230623E+01  9.85141456E+00  2.06365616E+00  7.69128728E+00
  30   30   30     F    9   --   8.06564668E+01  9.57393865E+00  2.44227861E+00  7.62796122E+00
  31   31   31     F    9   --   9.74736153E+01  9.71066568E+00 -9.49767325E-01  7.73427415E+00
  32   32   32     F    9   --   9.97234799E+01  9.67302014E+00  1.02637810E+00  7.73168479E+00
  33   33   33     F    9   --   7.92009179E+01  9.75908973E+00  2.52640656E+00  7.73245656E+00
  34   34   34     F    9   --   9.81664068E+01  9.78996608E+00 -1.75887062E+00  7.67227627E+00
  35   35   35     F    9   --   9.04503366E+01  9.69632146E+00  1.94498052E-01  7.57849189E+00
  36   36   36     F    9   --   9.48353697E+01  9.65158690E+00  4.89305366E-01  7.71107650E+00
  37   37   37     F    9   --   9.20667118E+01  9.71786813E+00  1.45708445E+00  7.69991385E+00
  38   38   38     F    9   --   9.96487785E+01  9.70721116E+00 -7.36884657E-01  7.73869524E+00
  39   39   39     F    9   --   1.00068089E+02  9.73257527E+00 -1.11502308E+00  7.69745934E+00
  40   40   40     F    9   --   8.85365424E+01  9.74417466E+00  4.71745831E-01  7.73616146E+00
  41   41   41     F    9   --   8.46520999E+01  9.67470785E+00  1.92931634E+00  7.72689642E+00
  42   42   42     F    9   --   9.19758785E+01  9.72907825E+00  8.64129190E-01  7.73405709E+00
  43   43   43     F    9   --   9.08339971E+01  9.80800404E+00  6.46866442E-02  7.74533238E+00
  44   44   44     F    9   --   9.15355406E+01  9.62558283E+00 -5.58136774E+00  7.68081424E+00
  45   45   45     Ti   22  --   4.44992364E+01  1.84701881E+01 -1.12188477E+00  9.37414231E+00
  46   46   46     Ti   22  --   4.41784246E+01  1.86182190E+01 -3.69888947E-01  9.36940968E+00
  47   47   47     Mn   25  --   4.31955016E+01  2.47497206E+01  8.10919599E+00  1.26860636E+01
  48   48   48     Mn   25  --   5.02191535E+01  2.21283877E+01 -1.52555581E+00  1.29073558E+01
  49   49   49     Mn   25  --   4.98551121E+01  2.21921650E+01 -2.65035463E-01  1.28980626E+01
  50   50   50     Fe   26  --   4.91509590E+01  2.26847437E+01 -2.95990777E-01  1.37971685E+01
  51   51   51     Fe   26  --   4.85789128E+01  2.28525693E+01 -8.21997290E-01  1.37948127E+01
  52   52   52     Zr   40  --   6.26076717E+01  3.72395978E+01 -4.62088877E+00  9.03876698E+00
  53   53   53     Zr   40  --   6.17537040E+01  3.55444635E+01 -2.56570624E+00  9.01572626E+00
  54   54   54     Sn   50  --   6.36352848E+01  4.54441376E+01  4.44763969E+00  1.11253990E+01
  55   55   55     Sn   50  --   6.18455508E+01  4.59218948E+01  5.38769930E+00  1.11227308E+01
  56   56   56     Sn   50  --   5.92333531E+01  4.52395639E+01  1.40469482E+00  1.11220073E+01
  57    --   --    ??   --  --   2.05686633E-01  4.66854425E-04  2.53844577E-01  4.69404053E-04
  58    --   --    ??   --  --   1.42667573E-01  2.94001438E-04 -1.09432377E-01  2.94491506E-04
  59    --   --    ??   --  --   1.12558083E-01  2.41770996E-04 -9.41191101E-03  2.42156400E-04
  60    --   --    ??   --  --   4.07304507E-01  8.26858095E-04  6.81899069E-02  8.32399631E-04
  61    --   --    ??   --  --   9.95927944E-02  1.80379293E-04  8.05727453E-02  1.80874564E-04
  62    --   --    ??   --  --   8.92999475E-02  1.37021307E-04  2.06836919E-01  1.37378582E-04
  63    --   --    ??   --  --   3.02899622E-01  1.12234023E-04  9.33137021E-02  1.13502548E-04
------------------------------------------------------------------------------------------------
  Sum                            4.75122463E+03  7.87393896E+02 -9.11201670E-13  4.75000000E+02
```

The error bar is the root of the sum of the squares of the two changes in each element's mean. It covers the settings and the choice between these two functionals, and not the choice of how to divide space.

| Element | First run (e) | Lighter settings (e) | HSE06 (e) | ± |
| --- | --- | --- | --- | --- |
| Zr | +2.915 | +2.922 | +2.973 | 0.051 |
| Ti | +2.548 | +2.545 | +2.628 | 0.084 |
| Mn | +2.186 | +2.181 | +2.169 | 0.013 |
| Fe | +2.223 | +2.220 | +2.204 | 0.017 |
| Sn | +2.854 | +2.855 | +2.877 | 0.021 |
| F | -0.693 | -0.693 | -0.699 | 0.006 |

Hirshfeld's rule divides space otherwise. It shares the density at each point among the atoms in proportion to their free, neutral densities, and usually gives smaller charges. Here it was applied to the smooth valence density of the first run.

```
* Integrated atomic properties
# Integrable properties 1 to 4
# Id   cp   ncp   Name  Z   mult     Volume            Pop             Lap          electrons
  1    1    1      F    9   --   7.11820519E+01  9.11190611E+00 -1.44715281E+00  7.13754672E+00
  2    2    2      F    9   --   7.21965242E+01  9.20141693E+00 -1.49261212E+00  7.21704948E+00
  3    3    3      F    9   --   6.59953852E+01  9.17667740E+00 -2.12782542E+00  7.20812646E+00
  4    4    4      F    9   --   6.45865507E+01  9.15765942E+00 -2.15609281E+00  7.17724520E+00
  5    5    5      F    9   --   6.00065849E+01  9.16607180E+00 -2.30638793E+00  7.17735242E+00
  6    6    6      F    9   --   6.17435606E+01  9.14974498E+00 -2.16435325E+00  7.18788078E+00
  7    7    7      F    9   --   6.39461777E+01  9.19558886E+00 -2.09049292E+00  7.20759826E+00
  8    8    8      F    9   --   6.26147350E+01  9.16685220E+00 -2.25372920E+00  7.16833793E+00
  9    9    9      F    9   --   6.24174177E+01  9.20770931E+00 -2.23312145E+00  7.20251560E+00
  10   10   10     F    9   --   6.51031677E+01  9.19836754E+00 -2.16720334E+00  7.19369542E+00
  11   11   11     F    9   --   6.02629671E+01  9.30302786E+00 -2.20948212E+00  7.19149077E+00
  12   12   12     F    9   --   7.37883246E+01  9.21977343E+00 -1.69285363E+00  7.21921117E+00
  13   13   13     F    9   --   7.04932609E+01  9.21145314E+00 -1.58631908E+00  7.17538966E+00
  14   14   14     F    9   --   6.40923004E+01  9.18745366E+00 -2.20628838E+00  7.21101531E+00
  15   15   15     F    9   --   6.26966253E+01  9.15981969E+00 -2.15155811E+00  7.17261521E+00
  16   16   16     F    9   --   6.26081288E+01  9.21490878E+00 -2.22279314E+00  7.22326875E+00
  17   17   17     F    9   --   6.34042008E+01  9.18030101E+00 -2.13403125E+00  7.16950230E+00
  18   18   18     F    9   --   6.13864014E+01  9.24082404E+00 -2.19007102E+00  7.20116281E+00
  19   19   19     F    9   --   6.20372584E+01  9.15535211E+00 -2.11183274E+00  7.15901624E+00
  20   20   20     F    9   --   6.34583245E+01  9.17516125E+00 -2.18704178E+00  7.21047910E+00
  21   21   21     F    9   --   6.06524110E+01  9.23631898E+00 -2.31687541E+00  7.21325946E+00
  22   22   22     F    9   --   5.80817675E+01  9.22545081E+00 -2.19865869E+00  7.14109581E+00
  23   23   23     F    9   --   7.04615151E+01  9.18545548E+00 -1.76127137E+00  7.19317464E+00
  24   24   24     F    9   --   6.80779642E+01  9.23960160E+00 -1.63014628E+00  7.18173304E+00
  25   25   25     F    9   --   6.52034821E+01  9.31726740E+00 -2.14270180E+00  7.22285427E+00
  26   26   26     F    9   --   6.30029168E+01  9.21783429E+00 -2.14481167E+00  7.17391941E+00
  27   27   27     F    9   --   6.21151445E+01  9.17733295E+00 -2.15361438E+00  7.19478500E+00
  28   28   28     F    9   --   6.63176190E+01  9.22257906E+00 -2.12635016E+00  7.21013499E+00
  29   29   29     F    9   --   6.29530480E+01  9.15585863E+00 -2.06561651E+00  7.18648922E+00
  30   30   30     F    9   --   5.98282978E+01  9.13401912E+00 -1.98762591E+00  7.15077760E+00
  31   31   31     F    9   --   6.44482894E+01  9.30459524E+00 -2.18477716E+00  7.21006689E+00
  32   32   32     F    9   --   6.62191653E+01  9.21355524E+00 -2.08138993E+00  7.21754396E+00
  33   33   33     F    9   --   5.77254418E+01  9.20045908E+00 -2.12005021E+00  7.19602130E+00
  34   34   34     F    9   --   7.01115761E+01  9.20689216E+00 -1.76334795E+00  7.20069397E+00
  35   35   35     F    9   --   6.89564871E+01  9.17814672E+00 -1.47497960E+00  7.21136871E+00
  36   36   36     F    9   --   6.73397071E+01  9.24927899E+00 -1.91718645E+00  7.24556421E+00
  37   37   37     F    9   --   6.11470151E+01  9.15946276E+00 -2.17456539E+00  7.16698971E+00
  38   38   38     F    9   --   6.59399911E+01  9.22660984E+00 -2.19149113E+00  7.18943279E+00
  39   39   39     F    9   --   6.49456230E+01  9.16714078E+00 -2.13504921E+00  7.17453338E+00
  40   40   40     F    9   --   6.16257950E+01  9.16847941E+00 -2.18334126E+00  7.19938206E+00
  41   41   41     F    9   --   5.96792404E+01  9.16741855E+00 -2.23438858E+00  7.16704296E+00
  42   42   42     F    9   --   6.12581186E+01  9.21314427E+00 -2.27407743E+00  7.19023297E+00
  43   43   43     F    9   --   6.20007354E+01  9.21648424E+00 -2.27147421E+00  7.20678411E+00
  44   44   44     F    9   --   6.20288618E+01  9.13218132E+00 -2.20855335E+00  7.13927285E+00
  45   45   45     Ti   22  --   1.75085604E+02  2.09082517E+01  7.81437139E+00  1.13055937E+01
  46   46   46     Ti   22  --   1.65267685E+02  2.13958052E+01  7.81968521E+00  1.13051207E+01
  47   47   47     Mn   25  --   1.32146246E+02  2.42481373E+01  6.85931308E+00  1.43668296E+01
  48   48   48     Mn   25  --   1.50722626E+02  2.44795071E+01  6.33760919E+00  1.44397195E+01
  49   49   49     Mn   25  --   1.48098499E+02  3.26781360E+01  6.27788814E+00  1.44303634E+01
  50   50   50     Fe   26  --   1.47230679E+02  2.59508069E+01  6.05623268E+00  1.52970899E+01
  51   51   51     Fe   26  --   1.40828242E+02  2.46491619E+01  6.10976411E+00  1.53011999E+01
  52   52   52     Zr   40  --   1.89412225E+02  3.83514766E+01  9.46673799E+00  1.12564879E+01
  53   53   53     Zr   40  --   1.85121612E+02  3.80892157E+01  9.53490256E+00  1.12489298E+01
  54   54   54     Sn   50  --   1.77595544E+02  4.94670834E+01  8.03085220E+00  1.31872822E+01
  55   55   55     Sn   50  --   1.63881753E+02  4.80840805E+01  8.19459804E+00  1.32170877E+01
  56   56   56     Sn   50  --   1.51693750E+02  4.76798213E+01  8.37163195E+00  1.32506448E+01
------------------------------------------------------------------------------------------------
  Sum                            4.75122463E+03  8.00677120E+02 -3.30910410E-10  4.75000002E+02
```

critic2 took 20.8 s, reading the grids included, with 16 threads (AMD EPYC).

| Element | Valence | Mean N | Hirshfeld charge (e) | Bader charge (e) |
| --- | --- | --- | --- | --- |
| Zr | 12 | 11.253 | +0.747 | +2.915 |
| Ti | 12 | 11.305 | +0.695 | +2.548 |
| Mn | 15 | 14.412 | +0.588 | +2.186 |
| Fe | 16 | 15.299 | +0.701 | +2.223 |
| Sn | 14 | 13.218 | +0.782 | +2.854 |
| F | 7 | 7.191 | -0.191 | -0.693 |

The nominal charges are oxidation states that were assumed with the composition, and not calculated, so they need not be this structure's. Against them the mean Bader charges are Zr +2.92 for +4 (73%), Ti +2.55 for +4 (64%), Mn +2.19 for +4 (55%), Fe +2.22 for +2 (111%), Sn +2.85 for +4 (71%) and F -0.69 for -1 (69%).

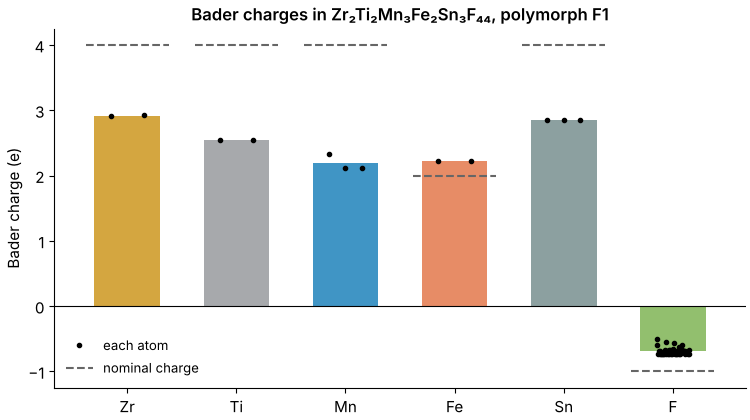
Ordering F1-1 (P1). The Bader charge of each atom (dots) and each element's mean (bars), with the assumed nominal charges (dashed).

Neighbours are pairs with no third atom in the sphere that they span, and within 1.2 times either atom's nearest distance, with each distance scaled by the two covalent radii. A contact with under a fifth of the density of the densest one between the same elements is left out, as is one whose line dips twice. Along each pair's straight line the density of all electrons was interpolated, and its least value found. That lies close to the bond critical point of an unbent bond. It is low where closed shells touch, and higher where electrons are shared. Its place divides the distance into two radii.

| Pair | Distance (Å) | In the cell | Least density (e/Å³) | First radius (Å) | Second radius (Å) |
| --- | --- | --- | --- | --- | --- |
| Ti1–F13 | 1.734 | 1 | 1.185 | 0.88 | 0.85 |
| Ti2–F24 | 1.740 | 1 | 1.161 | 0.89 | 0.85 |
| Ti2–F17 | 1.852 | 1 | 0.818 | 0.94 | 0.91 |
| Ti1–F39 | 1.859 | 1 | 0.801 | 0.95 | 0.91 |
| Ti1–F26 | 1.859 | 1 | 0.797 | 0.95 | 0.91 |
| Ti2–F15 | 1.863 | 1 | 0.787 | 0.95 | 0.91 |
| Ti2–F37 | 1.865 | 1 | 0.784 | 0.95 | 0.91 |
| Ti1–F4 | 1.875 | 1 | 0.765 | 0.96 | 0.92 |
| Ti1–F6 | 1.944 | 1 | 0.621 | 0.99 | 0.95 |
| Ti2–F9 | 1.976 | 1 | 0.582 | 0.99 | 0.99 |
| Ti2–F6 | 1.978 | 1 | 0.562 | 0.99 | 0.99 |
| Ti1–F3 | 2.019 | 1 | 0.506 | 1.01 | 1.01 |
| Mn2–F35 | 1.703 | 1 | 1.163 | 0.85 | 0.85 |
| Mn1–F1 | 1.708 | 1 | 1.194 | 0.85 | 0.85 |
| Mn3–F2 | 1.713 | 1 | 1.125 | 0.86 | 0.86 |
| Mn1–F30 | 1.806 | 1 | 0.859 | 0.90 | 0.90 |
| Mn1–F22 | 1.862 | 1 | 0.690 | 0.91 | 0.95 |
| Mn1–F19 | 1.866 | 1 | 0.710 | 0.91 | 0.95 |
| Mn1–F29 | 1.870 | 1 | 0.701 | 0.92 | 0.95 |
| Mn3–F42 | 1.887 | 1 | 0.617 | 0.92 | 0.96 |
| Mn2–F10 | 1.891 | 1 | 0.612 | 0.93 | 0.96 |
| Mn1–F44 | 1.893 | 1 | 0.632 | 0.93 | 0.97 |
| Mn2–F28 | 1.935 | 1 | 0.589 | 0.97 | 0.97 |
| Mn3–F28 | 1.943 | 1 | 0.577 | 0.97 | 0.97 |
| Mn3–F15 | 1.966 | 1 | 0.527 | 0.98 | 0.98 |
| Mn3–F37 | 1.980 | 1 | 0.508 | 0.99 | 0.99 |
| Mn2–F26 | 1.982 | 1 | 0.505 | 0.99 | 0.99 |
| Mn2–F4 | 1.993 | 1 | 0.493 | 1.00 | 1.00 |
| Sn1–F23 | 1.881 | 1 | 0.947 | 0.98 | 0.90 |
| Sn2–F34 | 1.885 | 1 | 0.937 | 0.98 | 0.90 |
| Sn3–F12 | 1.899 | 1 | 0.907 | 0.99 | 0.91 |
| Sn1–F41 | 1.966 | 1 | 0.735 | 1.02 | 0.94 |
| Sn2–F5 | 1.967 | 1 | 0.731 | 1.02 | 0.94 |
| Sn1–F8 | 1.980 | 1 | 0.706 | 1.03 | 0.95 |
| Sn1–F38 | 1.984 | 1 | 0.704 | 1.03 | 0.95 |
| Sn2–F33 | 2.016 | 1 | 0.667 | 1.03 | 0.99 |
| Sn1–F44 | 2.024 | 1 | 0.617 | 1.05 | 0.97 |
| Sn1–F22 | 2.025 | 1 | 0.607 | 1.05 | 0.97 |
| Sn2–F11 | 2.051 | 1 | 0.582 | 1.07 | 0.98 |
| Sn3–F27 | 2.063 | 1 | 0.590 | 1.05 | 1.01 |
| Sn3–F40 | 2.073 | 1 | 0.576 | 1.06 | 1.02 |
| Sn3–F18 | 2.080 | 1 | 0.566 | 1.06 | 1.02 |
| Sn3–F11 | 2.101 | 1 | 0.507 | 1.07 | 1.03 |
| Sn3–F41 | 2.124 | 1 | 0.474 | 1.08 | 1.04 |
| Sn2–F8 | 2.125 | 1 | 0.471 | 1.10 | 1.02 |
| Sn2–F19 | 2.126 | 1 | 0.475 | 1.08 | 1.04 |
| Sn2–F27 | 2.152 | 1 | 0.469 | 1.10 | 1.05 |
| Sn3–F33 | 2.194 | 1 | 0.420 | 1.12 | 1.08 |
| Sn3–F30 | 2.195 | 1 | 0.391 | 1.12 | 1.08 |
| Fe1–F25 | 1.898 | 1 | 0.665 | 0.95 | 0.95 |
| Fe1–F3 | 1.903 | 1 | 0.648 | 0.95 | 0.95 |
| Fe2–F20 | 1.920 | 1 | 0.626 | 0.96 | 0.96 |
| Fe2–F31 | 1.922 | 1 | 0.620 | 0.96 | 0.96 |
| Fe2–F10 | 1.927 | 1 | 0.603 | 0.96 | 0.96 |
| Fe2–F7 | 1.931 | 1 | 0.604 | 0.97 | 0.97 |
| Fe1–F7 | 1.932 | 1 | 0.600 | 0.97 | 0.97 |
| Fe1–F32 | 1.947 | 1 | 0.577 | 0.97 | 0.97 |
| Fe2–F32 | 1.947 | 1 | 0.580 | 0.97 | 0.97 |
| Fe1–F14 | 1.948 | 1 | 0.575 | 0.97 | 0.97 |
| Fe2–F29 | 1.960 | 1 | 0.540 | 0.98 | 0.98 |
| Fe1–F38 | 2.027 | 1 | 0.446 | 1.01 | 1.01 |
| Zr1–F36 | 1.936 | 1 | 0.904 | 1.03 | 0.91 |
| Zr2–F21 | 2.084 | 1 | 0.575 | 1.10 | 0.98 |
| Zr2–F16 | 2.089 | 1 | 0.596 | 1.09 | 1.00 |
| Zr1–F9 | 2.091 | 1 | 0.570 | 1.09 | 1.00 |
| Zr2–F42 | 2.091 | 1 | 0.557 | 1.11 | 0.98 |
| Zr1–F43 | 2.100 | 1 | 0.571 | 1.09 | 1.01 |
| Zr2–F14 | 2.100 | 1 | 0.554 | 1.09 | 1.01 |
| Zr1–F20 | 2.105 | 1 | 0.547 | 1.09 | 1.01 |
| Zr2–F43 | 2.112 | 1 | 0.555 | 1.10 | 1.01 |
| Zr2–F31 | 2.119 | 1 | 0.529 | 1.10 | 1.02 |
| Zr1–F21 | 2.120 | 1 | 0.519 | 1.10 | 1.02 |
| Zr2–F18 | 2.121 | 1 | 0.541 | 1.10 | 1.02 |
| Zr2–F40 | 2.147 | 1 | 0.505 | 1.12 | 1.03 |
| Zr1–F5 | 2.163 | 1 | 0.447 | 1.15 | 1.02 |
| Zr1–F16 | 2.192 | 1 | 0.449 | 1.14 | 1.05 |
| Zr1–F25 | 2.202 | 1 | 0.422 | 1.15 | 1.06 |

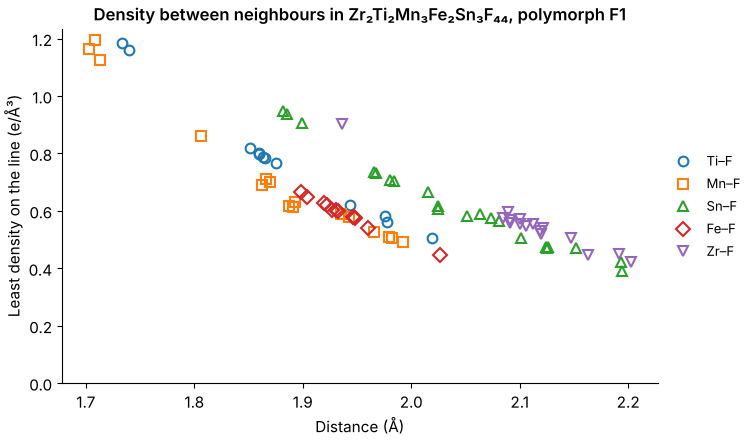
Ordering F1-1 (P1). The least electron density on the straight line between each pair of neighbours, against their distance.

This is the density in e/Å³ along the densest contact of each pair of elements, against the share of the way from the first atom to the second.

| Share | Ti–F, 1.73 Å | Mn–F, 1.71 Å | Sn–F, 1.88 Å | Fe–F, 1.90 Å | Zr–F, 1.94 Å |
| --- | --- | --- | --- | --- | --- |
| 0.15 | 19.6 | 23.6 | 39.9 | 27.5 | 49.8 |
| 0.20 | 10.5 | 16.2 | 24.9 | 17.7 | 12.8 |
| 0.25 | 7.96 | 10.5 | 15.4 | 9.36 | 6.1 |
| 0.30 | 5.37 | 5.95 | 7.98 | 4.55 | 4.08 |
| 0.35 | 3.34 | 3.29 | 3.93 | 2.22 | 2.72 |
| 0.40 | 2.08 | 1.95 | 2.04 | 1.18 | 1.77 |
| 0.45 | 1.43 | 1.36 | 1.24 | 0.766 | 1.2 |
| 0.50 | 1.19 | 1.19 | 0.966 | 0.665 | 0.939 |
| 0.55 | 1.27 | 1.31 | 0.989 | 0.761 | 0.926 |
| 0.60 | 1.63 | 1.68 | 1.24 | 1.05 | 1.15 |
| 0.65 | 2.31 | 2.33 | 1.75 | 1.6 | 1.64 |
| 0.70 | 3.44 | 3.4 | 2.62 | 2.53 | 2.52 |
| 0.75 | 5.2 | 5.04 | 4.05 | 4.07 | 4.01 |
| 0.80 | 7.74 | 7.34 | 6.25 | 6.5 | 6.38 |
| 0.85 | 11 | 10.3 | 9.22 | 9.8 | 9.67 |

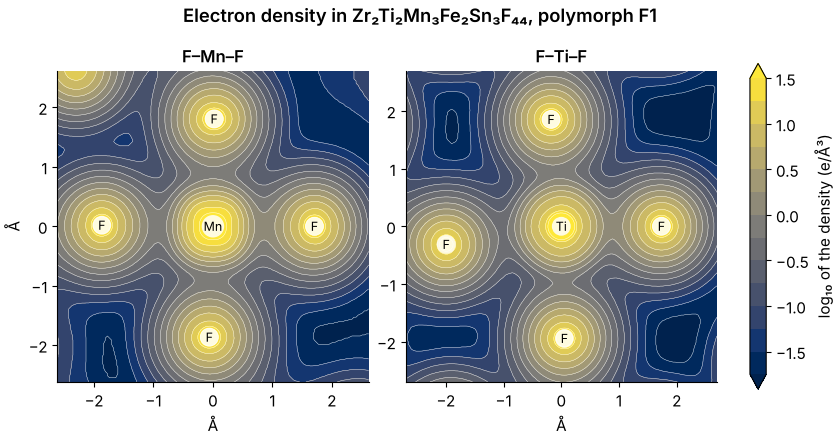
Ordering F1-1 (P1). The density of all electrons in planes through F–Mn–F and F–Ti–F, with contours a quarter of a decade apart. Atoms within 0.35 Å of a plane are labelled.

The electron localisation function, ELF, is near 1 where electrons pair, 0.5 in a uniform gas, and near 0 between closed shells. It was found from the smooth valence orbitals, as the mean of the two spins', on a grid of 48×54×80 points, so it is only qualitative near a nucleus, and means nothing inside the cores. These are its values along the same lines.

| Share | Ti–F | Mn–F | Sn–F | Fe–F | Zr–F |
| --- | --- | --- | --- | --- | --- |
| 0.25 | 0.81 | 0.65 | 0.02 | 0.67 | 0.85 |
| 0.30 | 0.80 | 0.57 | 0.07 | 0.57 | 0.86 |
| 0.35 | 0.68 | 0.44 | 0.14 | 0.39 | 0.81 |
| 0.40 | 0.48 | 0.28 | 0.21 | 0.20 | 0.63 |
| 0.45 | 0.28 | 0.19 | 0.25 | 0.12 | 0.38 |
| 0.50 | 0.23 | 0.24 | 0.29 | 0.17 | 0.24 |
| 0.55 | 0.35 | 0.43 | 0.40 | 0.36 | 0.29 |
| 0.60 | 0.57 | 0.66 | 0.57 | 0.59 | 0.49 |
| 0.65 | 0.75 | 0.77 | 0.72 | 0.76 | 0.70 |
| 0.70 | 0.80 | 0.77 | 0.77 | 0.82 | 0.80 |
| 0.75 | 0.78 | 0.73 | 0.75 | 0.81 | 0.80 |

| Pair | Mean ELF where the density is least |
| --- | --- |
| Ti–F | 0.17 |
| Mn–F | 0.14 |
| Sn–F | 0.21 |
| Fe–F | 0.16 |
| Zr–F | 0.15 |

Its maxima above 0.6 that lie over 0.45 Å from every nucleus mark bonding pairs, lone pairs, or the closed outer shell of an anion or a cation. One this close to a heavy atom can lie inside its core. In a void with almost no density the function is unreliable. Those over 0.5 Å beyond the nearest atom's covalent radius aren't listed. This is the highest beside each site.

| Nearest site | ELF | Fractional position | Distance (Å) | Next nearest | Its distance (Å) |
| --- | --- | --- | --- | --- | --- |
| Zr1 | 0.89 | 0.812 0.796 0.438 | 0.59 | F21 | 1.80 |
| Zr2 | 0.89 | 0.292 0.796 0.412 | 0.59 | F14 | 1.67 |
| F27 | 0.86 | 0.750 0.593 0.100 | 0.55 | F22 | 2.05 |
| F30 | 0.86 | 0.479 0.537 0.012 | 0.53 | Mn1 | 1.92 |
| F19 | 0.86 | 0.854 0.056 0.138 | 0.53 | Mn1 | 2.10 |
| F33 | 0.86 | 0.562 0.019 0.025 | 0.55 | F35 | 2.05 |
| F1 | 0.86 | 0.708 0.241 0.925 | 0.55 | Mn1 | 1.94 |
| F41 | 0.86 | 0.167 0.056 0.050 | 0.53 | F11 | 2.18 |
| F44 | 0.86 | 0.438 0.241 0.150 | 0.57 | Mn1 | 2.04 |
| F18 | 0.86 | 0.396 0.963 0.225 | 0.56 | F41 | 2.24 |
| F40 | 0.86 | 0.354 0.593 0.238 | 0.54 | Sn3 | 2.40 |
| F8 | 0.86 | 0.146 0.556 0.062 | 0.54 | Sn1 | 2.10 |
| F12 | 0.86 | 0.458 0.778 0.912 | 0.55 | Sn3 | 2.18 |
| F34 | 0.86 | 0.000 0.815 0.900 | 0.57 | Sn2 | 2.14 |
| F23 | 0.86 | 0.167 0.407 0.888 | 0.57 | Sn1 | 2.16 |
| F22 | 0.86 | 0.854 0.407 0.038 | 0.51 | Mn1 | 1.99 |
| Ti1 | 0.86 | 0.083 0.148 0.688 | 0.51 | F3 | 1.52 |
| F9 | 0.86 | 0.812 0.574 0.575 | 0.56 | Ti2 | 2.16 |
| F43 | 0.86 | 0.208 0.537 0.475 | 0.58 | F31 | 2.45 |
| F29 | 0.86 | 0.688 0.352 0.225 | 0.56 | Mn1 | 2.01 |
| F16 | 0.86 | 0.042 0.944 0.312 | 0.54 | Zr1 | 2.42 |
| F35 | 0.86 | 0.542 0.167 0.875 | 0.55 | Mn2 | 2.00 |
| F20 | 0.85 | 0.625 0.019 0.350 | 0.53 | Fe2 | 2.10 |
| F5 | 0.85 | 0.833 0.722 0.250 | 0.58 | Sn2 | 2.19 |
| F31 | 0.85 | 0.604 0.481 0.438 | 0.54 | Fe2 | 2.18 |
| F38 | 0.85 | 0.104 0.204 0.238 | 0.56 | Fe1 | 2.13 |
| F2 | 0.85 | 0.333 0.537 0.888 | 0.54 | Mn3 | 2.01 |
| Ti2 | 0.85 | 0.854 0.574 0.738 | 0.50 | F6 | 1.48 |
| F25 | 0.85 | 0.896 0.500 0.362 | 0.58 | Fe1 | 2.08 |
| F11 | 0.85 | 0.167 0.741 0.112 | 0.57 | Sn2 | 2.13 |
| F14 | 0.85 | 0.292 0.981 0.462 | 0.53 | Fe1 | 2.15 |
| F32 | 0.85 | 0.333 0.333 0.338 | 0.54 | Fe2 | 2.09 |
| F13 | 0.85 | 0.021 0.130 0.912 | 0.55 | Ti1 | 2.18 |
| F10 | 0.85 | 0.542 0.130 0.550 | 0.53 | Mn2 | 2.04 |
| F7 | 0.85 | 0.917 0.148 0.388 | 0.55 | Fe1 | 2.04 |
| F24 | 0.85 | 0.833 0.556 0.925 | 0.55 | F22 | 2.11 |
| F36 | 0.85 | 0.938 0.852 0.562 | 0.52 | Zr1 | 2.25 |
| F4 | 0.85 | 0.854 0.130 0.650 | 0.56 | Ti1 | 2.05 |
| F42 | 0.85 | 0.396 0.741 0.562 | 0.59 | Mn3 | 2.06 |
| F28 | 0.85 | 0.417 0.407 0.662 | 0.55 | Mn2 | 2.04 |
| F3 | 0.85 | 0.146 0.259 0.562 | 0.58 | Fe1 | 2.03 |
| F21 | 0.85 | 0.646 0.685 0.438 | 0.54 | Zr1 | 2.16 |
| F37 | 0.85 | 0.062 0.648 0.662 | 0.58 | Ti2 | 1.98 |
| F39 | 0.85 | 0.146 0.907 0.675 | 0.57 | Ti1 | 2.04 |
| F26 | 0.85 | 0.333 0.093 0.762 | 0.54 | Ti1 | 1.97 |
| F6 | 0.85 | 0.938 0.370 0.788 | 0.59 | Ti1 | 2.04 |
| F15 | 0.85 | 0.562 0.648 0.775 | 0.54 | Ti2 | 1.90 |
| F17 | 0.84 | 0.667 0.889 0.675 | 0.53 | Ti2 | 2.00 |
| Mn1 | 0.74 | 0.667 0.352 0.050 | 0.45 | F1 | 1.55 |
| Mn2 | 0.73 | 0.521 0.167 0.738 | 0.46 | F35 | 1.45 |
| Mn3 | 0.73 | 0.375 0.630 0.700 | 0.45 | F42 | 1.64 |

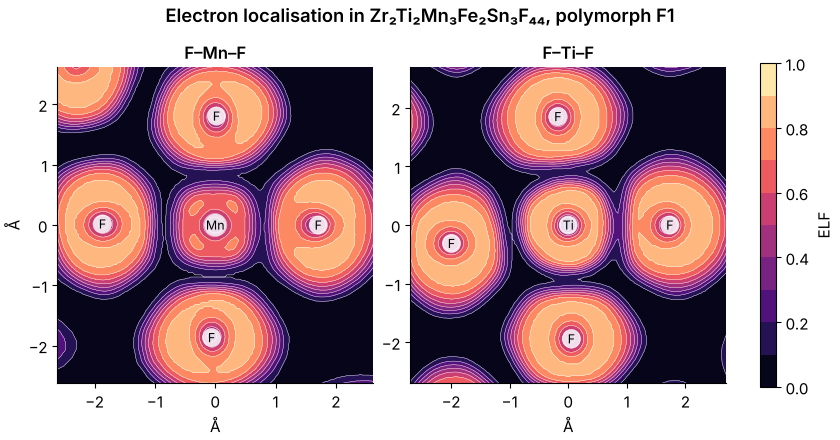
Ordering F1-1 (P1). The electron localisation function of the valence electrons in planes through F–Mn–F and F–Ti–F. Atoms within 0.35 Å of a plane are labelled, and values inside their cores mean nothing. Any specks or ragged edges where the density is low are numerical noise.

VASP averages an electron's electrostatic energy in the smooth density over a small sphere round each nucleus. Between atoms of one element, a lower energy tends to bind the core electrons more tightly. It isn't a core level, which also feels exchange and correlation, and the true shape of the atom's own shells inside its sphere. So calculated core levels can split by more or less. These are VASP's values in eV, with the atoms in order of atomic number.

```
 average (electrostatic) potential at core
       1-120.4664       2-118.9652       3-120.1904       4-120.4594       5-120.9341
       6-120.5089       7-120.2470       8-121.1803       9-120.1883      10-120.3404
      11-120.4267      12-118.9948      13-120.2904      14-120.2199      15-120.4753
      16-119.9992      17-120.4980      18-120.4350      19-121.2415      20-120.2861
      21-120.1998      22-121.7277      23-119.6099      24-120.2999      25-119.9711
      26-120.4700      27-120.5309      28-119.3463      29-120.9652      30-121.0512
      31-120.2573      32-120.2886      33-120.2019      34-119.3828      35-118.9353
      36-119.0056      37-120.5128      38-121.0122      39-120.4358      40-120.4616
      41-121.0036      42-120.2834      43-120.2150      44-121.8549      45-109.3655
      46-109.3898      47-101.5385      48 -98.0339      49 -98.0980      50 -97.7432
      51 -97.8039      52-112.7928      53-113.1393      54 -85.0313      55 -84.7516
      56 -84.6723
```

| Site | Energy at the core (eV) | Below the element's mean (eV) | Madelung potential of the Bader charges (V) | Of the nominal charges (V) |
| --- | --- | --- | --- | --- |
| Zr1 | -112.793 | -0.17 | -26.26 | -38.17 |
| Zr2 | -113.139 | +0.17 | -26.12 | -37.79 |
| Ti1 | -109.365 | -0.01 | -25.79 | -36.88 |
| Ti2 | -109.390 | +0.01 | -25.66 | -35.95 |
| Mn1 | -101.538 | +2.32 | -23.77 | -40.20 |
| Mn2 | -98.034 | -1.19 | -22.86 | -35.81 |
| Mn3 | -98.098 | -1.13 | -23.00 | -34.99 |
| Fe1 | -97.743 | -0.03 | -23.01 | -29.23 |
| Fe2 | -97.804 | +0.03 | -22.93 | -28.84 |
| Sn1 | -85.031 | +0.21 | -25.93 | -37.42 |
| Sn2 | -84.752 | -0.07 | -26.04 | -37.04 |
| Sn3 | -84.672 | -0.15 | -25.87 | -37.16 |
| F1 | -120.466 | +0.14 | +5.96 | +13.96 |
| F2 | -118.965 | -1.36 | +5.75 | +14.90 |
| F3 | -120.190 | -0.14 | +9.56 | +11.11 |
| F4 | -120.459 | +0.13 | +9.34 | +18.56 |
| F5 | -120.934 | +0.61 | +10.97 | +12.81 |
| F6 | -120.509 | +0.18 | +9.66 | +17.92 |
| F7 | -120.247 | -0.08 | +9.50 | +4.70 |
| F8 | -121.180 | +0.85 | +10.88 | +14.11 |
| F9 | -120.188 | -0.14 | +9.91 | +15.63 |
| F10 | -120.340 | +0.01 | +9.51 | +12.92 |
| F11 | -120.427 | +0.10 | +9.98 | +12.98 |
| F12 | -118.995 | -1.33 | +6.94 | +11.82 |
| F13 | -120.290 | -0.04 | +6.77 | +14.06 |
| F14 | -120.220 | -0.11 | +9.85 | +8.50 |
| F15 | -120.475 | +0.15 | +9.39 | +19.92 |
| F16 | -119.999 | -0.33 | +10.41 | +11.16 |
| F17 | -120.498 | +0.17 | +9.09 | +18.90 |
| F18 | -120.435 | +0.11 | +10.67 | +12.20 |
| F19 | -121.242 | +0.91 | +9.95 | +14.61 |
| F20 | -120.286 | -0.04 | +10.02 | +8.09 |
| F21 | -120.200 | -0.13 | +10.09 | +11.88 |
| F22 | -121.728 | +1.40 | +10.64 | +15.70 |
| F23 | -119.610 | -0.72 | +7.50 | +13.13 |
| F24 | -120.300 | -0.03 | +7.33 | +14.81 |
| F25 | -119.971 | -0.36 | +9.50 | +7.23 |
| F26 | -120.470 | +0.14 | +9.21 | +19.00 |
| F27 | -120.531 | +0.20 | +10.73 | +13.60 |
| F28 | -119.346 | -0.98 | +8.46 | +19.44 |
| F29 | -120.965 | +0.64 | +10.00 | +10.01 |
| F30 | -121.051 | +0.72 | +9.14 | +14.75 |
| F31 | -120.257 | -0.07 | +9.79 | +8.53 |
| F32 | -120.289 | -0.04 | +9.63 | +4.65 |
| F33 | -120.202 | -0.12 | +10.24 | +13.94 |
| F34 | -119.383 | -0.94 | +7.50 | +12.85 |
| F35 | -118.935 | -1.39 | +5.55 | +14.70 |
| F36 | -119.006 | -1.32 | +8.06 | +11.15 |
| F37 | -120.513 | +0.19 | +9.46 | +19.87 |
| F38 | -121.012 | +0.69 | +10.60 | +8.82 |
| F39 | -120.436 | +0.11 | +9.04 | +18.75 |
| F40 | -120.462 | +0.14 | +10.63 | +11.91 |
| F41 | -121.004 | +0.68 | +10.69 | +13.95 |
| F42 | -120.283 | -0.04 | +9.66 | +17.21 |
| F43 | -120.215 | -0.11 | +10.38 | +12.40 |
| F44 | -121.855 | +1.53 | +10.79 | +15.31 |

The Madelung potentials are Ewald sums over point charges at the other nuclei. A higher one binds electrons more tightly, but it leaves out the atom's own charge and the shapes of its neighbours, so it need not follow small shifts. Their energy, E = ½ Σ qV, is -9.34 eV per atom with the Bader charges and -19.59 with the nominal ones.

### Means over the orderings

The weights are scaled to add to one: 0.786 and 0.214. The spread is the weighted standard deviation.

| Element | Bader charge (e) | Spread between orderings (e) | Volume (Å³) |
| --- | --- | --- | --- |
| Zr | +2.902 | 0.007 | 9.35 |
| Ti | +2.550 | 0.001 | 6.66 |
| Mn | +2.186 | 0.000 | 7.00 |
| Fe | +2.229 | 0.003 | 7.19 |
| Sn | +2.863 | 0.005 | 9.12 |
| F | -0.693 | 0.000 | 13.82 |

| Pair | Distance (Å) | Least density (e/Å³) | Orderings that have it |
| --- | --- | --- | --- |
| Ti–F | 1.881 | 0.778 | F1-6 (P1) and F1-1 (P1) |
| Mn–F | 1.882 | 0.704 | F1-6 (P1) and F1-1 (P1) |
| Sn–F | 2.037 | 0.627 | F1-6 (P1) and F1-1 (P1) |
| Fe–F | 1.939 | 0.587 | F1-6 (P1) and F1-1 (P1) |
| Zr–F | 2.114 | 0.552 | F1-6 (P1) and F1-1 (P1) |

## Elastic constants of Zr2Ti2Mn3Fe2Sn3F44, polymorph F1

The elastic tensor says how hard the crystal is to deform in each way, and so whether it is mechanically stable, how stiff a polycrystal or a film of it would be, and how fast sound travels in it. It is found here by straining the cell a little, relaxing the atoms and reading the stress.

This polymorph has several orderings, and the values are for one of them: F1-6, 56 atoms in P1, standing for 79% of the weight at 300 K.

### The set-up

The calculations are in VASP, with the projector augmented-wave method, plane waves up to 600 eV and r²SCAN+rVV10 with a Hubbard U of 4 eV on Fe's d shell (fitted to half of HSE06's gap) and 4 eV on Mn's d shell (fitted to half of HSE06's gap). The cell has 56 atoms, and its k-mesh is 3×3×2, centred on Γ. There is no spin–orbit coupling. Every distorted cell keeps that mesh and the same Fourier grids, of which the finer is 160×180×250, so that the errors of the grids cancel between cells. VASP calculates one fixed geometry at a time, which is called a point, and a quasi-Newton optimiser outside it moves the atoms between points, with a first guess at the curvatures that it corrects as it goes. The U comes from a separate calculation on this compound, and is held fixed as the cell is strained. No error bar here covers its uncertainty. The spins are parallel, since no other order had been established for this structure in a cell of this size. The cell's moment is 21.00 μB, and the moments within the atoms' spheres are 2.48, 3.21, 3.20 μB on Mn and 4.17, 4.17 μB on Fe.

The U and these settings move the minimum a little, so the cell was relaxed again, from where an earlier relaxation had ended, and then the atoms alone. The points' volumes were 702.78, 702.78, 715.06, 715.06, 703.78, 700.83, 700.83, 713.04, 702.29, 704.30, 704.83, 704.74, 704.05, 704.33, 704.33, 716.77, 704.37, 704.22, 704.30, 704.32, 704.32, 704.32, 704.32, 704.32, 704.32, 704.32, 704.32, 704.32, 704.32, 704.32, 704.32, 704.32, 704.32, 704.32, 704.32, 704.32, 704.32, 704.32 and 704.32 Å³. A soft crystal's stress depends strongly on where its atoms sit, so the limit on forces is 3 meV/Å, or 6 after eight points. A relaxation that never meets its limits ends by calculating its best geometry again. VASP's input for the last of these points was:

```
ENCUT = 600
PREC = Normal
LASPH = True
GGA_COMPAT = False
LMAXMIX = 6
LREAL = False
ISIF = 2
ALGO = Normal
EDIFF = 2.8e-06
NELM = 100
NELMIN = 14
NBANDS = 298
ISMEAR = 0
SIGMA = 0.03
NGXF = 160
NGYF = 180
NGZF = 250
NGX = 48
NGY = 54
NGZ = 80
AMIX = 0.2
AMIX_MAG = 0.6
BMIX_MAG = 0.3
AMIN = 0.03
ISPIN = 2
MAGMOM = 0.0 0.0 0.0 0.0 0.0 0.0 0.0 0.0 0.0 0.0 0.0 0.0 0.0 0.0 0.0 0.0 0.0 0.0 0.0 0.0 0.0 0.0 0.0 0.0 0.0 0.0 0.0 0.0 0.0 0.0 0.0 0.0 0.0 0.0 0.0 0.0 0.0 0.0 0.0 0.0 0.0 0.0 0.0 0.0 0.0 0.0 3.075 3.512 3.486 4.307 4.301 0.0 0.0 0.0 0.0 0.0
LDAU = True
LDAUTYPE = 2
LDAUL = -1 -1 2 2 -1 -1
LDAUU = 0 0 4 4 0 0
LDAUJ = 0 0 0 0 0 0
METAGGA = R2SCAN
LUSE_VDW = True
IVDW_NL = 2
BPARAM = 11.95
CPARAM = 0.0093
```

The run was last resumed at point 38, which starts the electrons afresh. There they settled in these cycles, whose columns are the step, the energy in eV, its change, the change of the band energy, the number of evaluations, and the residuals of the orbitals and of the density:

```
DAV:   1     0.148492459068E+05    0.14849E+05   -0.19023E+05 22936   0.669E+03
DAV:   2     0.556530058400E+04   -0.92839E+04   -0.81346E+04 14752   0.183E+03
DAV:   3     0.985517901995E+03   -0.45798E+04   -0.42519E+04 19608   0.893E+02
DAV:   4    -0.345295427695E+03   -0.13308E+04   -0.11984E+04 23432   0.609E+02
DAV:   5    -0.654273440053E+03   -0.30898E+03   -0.29213E+03 23324   0.450E+02
DAV:   6    -0.742159806365E+03   -0.87886E+02   -0.84587E+02 23992   0.240E+02    0.664E+01
DAV:   7    -0.526815512768E+03    0.21534E+03   -0.35935E+02 23752   0.185E+02    0.431E+01
DAV:   8    -0.516161542487E+03    0.10654E+02   -0.12341E+02 23984   0.112E+02    0.276E+01
DAV:   9    -0.515219948654E+03    0.94159E+00   -0.65398E+01 24000   0.916E+01    0.197E+01
DAV:  10    -0.517150091304E+03   -0.19301E+01   -0.21863E+01 23672   0.542E+01    0.140E+01
DAV:  11    -0.518035368446E+03   -0.88528E+00   -0.83553E+00 23992   0.321E+01    0.726E+00
DAV:  12    -0.518058717443E+03   -0.23349E-01   -0.38643E+00 21996   0.289E+01    0.358E+00
DAV:  13    -0.518159280619E+03   -0.10056E+00   -0.11181E+00 23936   0.847E+00    0.316E+00
DAV:  14    -0.518172865405E+03   -0.13585E-01   -0.25959E-01 23800   0.529E+00    0.237E+00
DAV:  15    -0.518149109529E+03    0.23756E-01   -0.18452E-01 21232   0.509E+00    0.144E+00
DAV:  16    -0.518155331897E+03   -0.62224E-02   -0.96397E-02 23932   0.264E+00    0.527E-01
DAV:  17    -0.518156614999E+03   -0.12831E-02   -0.29403E-02 23408   0.158E+00    0.540E-01
DAV:  18    -0.518157531648E+03   -0.91665E-03   -0.74003E-03 23936   0.671E-01    0.639E-01
DAV:  19    -0.518156184564E+03    0.13471E-02   -0.27543E-03 23536   0.661E-01    0.638E-01
DAV:  20    -0.518155445059E+03    0.73950E-03   -0.42379E-03 23976   0.884E-01    0.496E-01
DAV:  21    -0.518154766447E+03    0.67861E-03   -0.36344E-03 23752   0.687E-01    0.345E-01
DAV:  22    -0.518154420090E+03    0.34636E-03   -0.12834E-03 23880   0.262E-01    0.234E-01
DAV:  23    -0.518154193730E+03    0.22636E-03   -0.70278E-04 23960   0.198E-01    0.123E-01
DAV:  24    -0.518154081309E+03    0.11242E-03   -0.53623E-04 23824   0.182E-01    0.393E-02
DAV:  25    -0.518154072713E+03    0.85958E-05   -0.17519E-04 23424   0.178E-01    0.649E-02
DAV:  26    -0.518154092973E+03   -0.20260E-04   -0.15558E-04 21960   0.957E-02    0.465E-02
DAV:  27    -0.518154098871E+03   -0.58984E-05   -0.28690E-05 16696   0.611E-02    0.404E-02
DAV:  28    -0.518154093712E+03    0.51593E-05   -0.37645E-06 10008   0.337E-02    0.323E-02
DAV:  29    -0.518154091480E+03    0.22321E-05   -0.27937E-06  9472   0.223E-02
```

For each point the next listing has VASP's last cycle, its energy in eV and its stress, and then the largest force. The stress is in kbar, in the order xx, yy, zz, xy, yz, zx, and is positive in compression. Below, stresses are multiplied by −0.1, to be in GPa and positive in tension, and are put in the order xx, yy, zz, yz, xz, xy.

```
point 1
DAV:  30    -0.517890753469E+03   -0.65940E-06   -0.29932E-06  9520   0.278E-02
   1 F= -.51789075E+03 E0= -.51788709E+03  d E =-.733404E-02  mag=    21.0001
  in kB      -4.75828    -4.02079    -1.00217     0.08326     0.91080     0.97516
  largest force 922.1 meV/Å
point 2
DAV:  29    -0.517890763514E+03   -0.20902E-05   -0.26568E-05 16656   0.795E-02
   1 F= -.51789076E+03 E0= -.51788698E+03  d E =-.757549E-02  mag=    20.9998
  in kB      -4.54595    -3.79181    -0.75218     0.06884     0.91253     0.97541
  largest force 921.4 meV/Å
point 3
DAV:  17    -0.517866343785E+03   -0.48738E-06   -0.27093E-05 16200   0.562E-02
   1 F= -.51786634E+03 E0= -.51786253E+03  d E =-.762464E-02  mag=    21.0000
  in kB     -14.18603   -13.48526    -9.92033     0.05465     0.77373     0.88995
  largest force 878.3 meV/Å
point 4
DAV:  31    -0.517866349022E+03    0.39044E-06   -0.57332E-06 10184   0.289E-02
   1 F= -.51786635E+03 E0= -.51786254E+03  d E =-.761309E-02  mag=    21.0000
  in kB     -14.30696   -13.67720   -10.05128     0.05289     0.77768     0.89363
  largest force 881.3 meV/Å
point 5
DAV:  20    -0.517897703971E+03    0.32332E-06   -0.32382E-06  9000   0.263E-02
   1 F= -.51789770E+03 E0= -.51789432E+03  d E =-.677727E-02  mag=    21.0000
  in kB      -6.52298    -5.72997    -2.00881     0.14014     0.72614     1.00753
  largest force 930.9 meV/Å
point 6
DAV:  18    -0.517430008932E+03    0.13271E-06   -0.13428E-05 13296   0.454E-02
   1 F= -.51743001E+03 E0= -.51743001E+03  d E =-.100992E-24  mag=    21.0000
  in kB       6.09653    11.20634     9.24930     2.43994    -0.45553    -1.79343
  largest force 3317.0 meV/Å
point 7
DAV:  28    -0.517430016089E+03   -0.26074E-05   -0.27935E-06  9584   0.237E-02
   1 F= -.51743002E+03 E0= -.51743002E+03  d E =-.857433E-30  mag=    21.0000
  in kB       5.95659    11.07088     9.16446     2.44348    -0.45433    -1.79644
  largest force 3314.7 meV/Å
point 8
DAV:  16    -0.517407679184E+03   -0.15745E-05   -0.79412E-06 10664   0.338E-02
   1 F= -.51740768E+03 E0= -.51740768E+03  d E =-.215023E-50  mag=    21.0000
  in kB      -3.48054     1.54770     0.14983     2.48022    -0.47151    -1.69599
  largest force 3299.5 meV/Å
point 9
DAV:  18    -0.518067256960E+03   -0.31607E-06   -0.16334E-05 12968   0.517E-02
   1 F= -.51806726E+03 E0= -.51806726E+03  d E =-.695073E-36  mag=    21.0000
  in kB      -2.58603    -2.60260    -3.24615     0.32996     0.06182    -0.64405
  largest force 724.8 meV/Å
point 10
DAV:  17    -0.518132610312E+03   -0.96078E-06   -0.82630E-06 11728   0.332E-02
   1 F= -.51813261E+03 E0= -.51813261E+03  d E =-.298667E-15  mag=    21.0000
  in kB      -5.46743    -5.72656    -6.04979    -0.14961    -0.53298    -0.52454
  largest force 492.3 meV/Å
point 11
DAV:  15    -0.518146949711E+03   -0.19562E-05   -0.79065E-06 12192   0.346E-02
   1 F= -.51814695E+03 E0= -.51814695E+03  d E =-.104428E-27  mag=    21.0000
  in kB      -7.15536    -7.57856    -8.47015     0.17630    -0.19523     0.26322
  largest force 76.2 meV/Å
point 12
DAV:  16    -0.518145837102E+03   -0.14844E-05   -0.11413E-05 12112   0.327E-02
   1 F= -.51814584E+03 E0= -.51814584E+03  d E =-.991318E-28  mag=    21.0000
  in kB      -8.56306    -9.55816    -9.97250    -0.21919     0.16342     0.16135
  largest force 171.7 meV/Å
point 13
DAV:  14    -0.518153204104E+03   -0.11175E-05   -0.77248E-06 11608   0.317E-02
   1 F= -.51815320E+03 E0= -.51815320E+03  d E =-.184368E-24  mag=    21.0000
  in kB      -8.28102    -8.00442    -7.83353    -0.05038    -0.00782    -0.07207
  largest force 26.4 meV/Å
point 14
DAV:  12    -0.518153548124E+03    0.24385E-05   -0.11842E-05 12856   0.418E-02
   1 F= -.51815355E+03 E0= -.51815355E+03  d E =-.858158E-20  mag=    21.0000
  in kB      -7.81612    -7.81518    -7.89733     0.03400    -0.03561     0.02746
  largest force 72.2 meV/Å
point 15
DAV:  27    -0.518153568685E+03   -0.17553E-05   -0.17242E-05 14200   0.563E-02
   1 F= -.51815357E+03 E0= -.51815357E+03  d E =-.919721E-92  mag=    21.0000
  in kB      -7.88495    -7.87047    -7.94022     0.03701    -0.03852     0.02212
  largest force 70.0 meV/Å
point 16
DAV:  15    -0.518119965601E+03    0.23565E-05   -0.12512E-05 12880   0.459E-02
   1 F= -.51811997E+03 E0= -.51811997E+03  d E =-.176633E-14  mag=    21.0000
  in kB     -17.65739   -17.40717   -16.93443    -0.03861    -0.07764     0.03885
  largest force 81.7 meV/Å
point 17
DAV:  15    -0.518153723625E+03   -0.19256E-05   -0.23731E-05 16744   0.457E-02
   1 F= -.51815372E+03 E0= -.51815372E+03  d E =-.126970E-17  mag=    21.0000
  in kB      -8.27190    -8.21467    -8.42872     0.00126     0.00349    -0.01249
  largest force 20.1 meV/Å
point 18
DAV:  11    -0.518154075941E+03   -0.37510E-06   -0.15793E-05 14328   0.357E-02
   1 F= -.51815408E+03 E0= -.51815408E+03  d E =-.305937E-13  mag=    21.0000
  in kB      -8.34473    -8.43014    -8.36536    -0.00582    -0.00284    -0.00086
  largest force 16.2 meV/Å
point 19
DAV:  10    -0.518154130400E+03   -0.13818E-06   -0.12732E-05 13904   0.330E-02
   1 F= -.51815413E+03 E0= -.51815413E+03  d E =-.432940E-28  mag=    21.0000
  in kB      -8.02064    -8.03425    -7.95643    -0.00352    -0.02410     0.00441
  largest force 34.3 meV/Å
point 20
DAV:  11    -0.518154020206E+03   -0.50739E-06   -0.69142E-06 11008   0.291E-02
   1 F= -.51815402E+03 E0= -.51815402E+03  d E =-.275764E-25  mag=    21.0000
  in kB      -8.02890    -7.99125    -8.01132     0.00699    -0.00938     0.00722
  largest force 11.6 meV/Å
point 21
DAV:   5    -0.518154022239E+03   -0.47453E-06   -0.13061E-06  7208   0.145E-02
   1 F= -.51815402E+03 E0= -.51815402E+03  d E =-.449675E-24  mag=    21.0000
  in kB      -8.11479    -8.07696    -8.09416     0.00660    -0.00989     0.00561
  largest force 8.2 meV/Å
point 22
DAV:  14    -0.518152965088E+03   -0.14918E-05   -0.13162E-05 12688   0.295E-02
   1 F= -.51815297E+03 E0= -.51815297E+03  d E =-.824918E-20  mag=    21.0000
  in kB      -8.15453    -8.54403    -7.95482    -0.00590    -0.10202     0.13141
  largest force 20.1 meV/Å
point 23
DAV:  46    -0.518154019451E+03   -0.11167E-05   -0.31956E-06  8272   0.260E-02
   1 F= -.51815402E+03 E0= -.51815402E+03  d E =-.252726E-15  mag=    21.0000
  in kB      -7.96355    -7.93696    -7.95310     0.00514    -0.00918     0.00124
  largest force 8.1 meV/Å
point 24
DAV:  11    -0.518154077151E+03   -0.12784E-05   -0.15222E-05 14336   0.346E-02
   1 F= -.51815408E+03 E0= -.51815408E+03  d E =-.133403E-27  mag=    21.0000
  in kB      -7.92905    -8.12465    -8.10095     0.01257    -0.04706     0.05252
  largest force 9.4 meV/Å
point 25
DAV:  10    -0.518154024249E+03    0.27259E-06   -0.62598E-06 11216   0.247E-02
   1 F= -.51815402E+03 E0= -.51815402E+03  d E =-.195066E-21  mag=    21.0000
  in kB      -7.93851    -8.15569    -8.17174     0.00487    -0.09541     0.05630
  largest force 20.4 meV/Å
point 26
DAV:  32    -0.518154029421E+03    0.12283E-05   -0.37902E-06  9160   0.245E-02
   1 F= -.51815403E+03 E0= -.51815403E+03  d E =-.237345E-63  mag=    21.0000
  in kB      -8.09785    -8.05298    -8.06720     0.00441    -0.00873     0.00214
  largest force 8.1 meV/Å
point 27
DAV:  11    -0.518154068553E+03   -0.16614E-05   -0.15256E-05 14744   0.359E-02
   1 F= -.51815407E+03 E0= -.51815407E+03  d E =-.962419E-28  mag=    21.0000
  in kB      -7.96886    -8.16284    -8.09671     0.00915    -0.04966     0.04594
  largest force 9.7 meV/Å
point 28
DAV:  10    -0.518154061147E+03    0.39383E-06   -0.50487E-06 10368   0.259E-02
   1 F= -.51815406E+03 E0= -.51815406E+03  d E =-.991293E-14  mag=    21.0000
  in kB      -8.00290    -8.17330    -8.18285     0.00687    -0.08454     0.04458
  largest force 19.4 meV/Å
point 29
DAV:  11    -0.518154061575E+03   -0.42774E-06   -0.39979E-06  9352   0.253E-02
   1 F= -.51815406E+03 E0= -.51815406E+03  d E =-.833489E-22  mag=    21.0000
  in kB      -8.07320    -8.12636    -8.10921     0.01275    -0.02316     0.02417
  largest force 14.1 meV/Å
point 30
DAV:  14    -0.518153931318E+03   -0.91575E-07   -0.19278E-06  7816   0.174E-02
   1 F= -.51815393E+03 E0= -.51815393E+03  d E =-.475372E-14  mag=    21.0000
  in kB      -8.10141    -8.24109    -8.11234     0.00376    -0.07050     0.05318
  largest force 9.2 meV/Å
point 31
DAV:  30    -0.518154026187E+03    0.20799E-05   -0.43098E-06  9224   0.258E-02
   1 F= -.51815403E+03 E0= -.51815403E+03  d E =-.394742E-30  mag=    21.0000
  in kB      -8.08260    -8.03544    -8.04901     0.00454    -0.00758     0.00256
  largest force 7.9 meV/Å
point 32
DAV:  14    -0.518154054729E+03   -0.10741E-06   -0.23603E-06  8376   0.189E-02
   1 F= -.51815405E+03 E0= -.51815405E+03  d E =-.126088E-29  mag=    21.0000
  in kB      -8.01387    -8.19545    -8.19742     0.01333    -0.05881     0.04957
  largest force 11.4 meV/Å
point 33
DAV:  14    -0.518154078775E+03   -0.86562E-07   -0.17236E-06  7688   0.171E-02
   1 F= -.51815408E+03 E0= -.51815408E+03  d E =-.441628E-23  mag=    21.0000
  in kB      -8.03927    -8.10482    -8.22207     0.01057    -0.03174     0.01649
  largest force 5.9 meV/Å
point 34
DAV:  14    -0.518154073938E+03   -0.44081E-06   -0.16694E-06  7264   0.153E-02
   1 F= -.51815407E+03 E0= -.51815407E+03  d E =-.232505E-19  mag=    21.0000
  in kB      -7.99269    -8.09173    -8.09694    -0.00095    -0.02815     0.00797
  largest force 15.0 meV/Å
point 35
DAV:  14    -0.518154053404E+03   -0.44402E-06   -0.18952E-06  7416   0.158E-02
   1 F= -.51815405E+03 E0= -.51815405E+03  d E =-.314304E-17  mag=    21.0000
  in kB      -8.07402    -8.09172    -7.99040     0.00924     0.00192     0.02845
  largest force 19.3 meV/Å
point 36
DAV:  14    -0.518153844219E+03    0.29377E-06   -0.26821E-06  8464   0.212E-02
   1 F= -.51815384E+03 E0= -.51815384E+03  d E =-.721869E-15  mag=    21.0000
  in kB      -8.07300    -8.15730    -8.44504     0.01443    -0.06044     0.00990
  largest force 24.8 meV/Å
point 37
DAV:  14    -0.518154102038E+03   -0.35572E-06   -0.20592E-06  7864   0.208E-02
   1 F= -.51815410E+03 E0= -.51815410E+03  d E =-.415822E-14  mag=    21.0000
  in kB      -8.06880    -8.13966    -8.09384     0.00458    -0.01175     0.02563
  largest force 7.1 meV/Å
point 38
DAV:  29    -0.518154091480E+03    0.22321E-05   -0.27937E-06  9472   0.223E-02
   1 F= -.51815409E+03 E0= -.51815409E+03  d E =-.106336E-11  mag=    21.0000
  in kB      -8.05510    -8.10818    -8.21577     0.00832    -0.03134     0.01025
  largest force 2.9 meV/Å
point 39
DAV:  14    -0.518154079881E+03   -0.37508E-07   -0.33828E-07  8200   0.769E-03
   1 F= -.51815408E+03 E0= -.51815408E+03  d E =-.744533E-28  mag=    21.0000
  in kB      -8.07069    -8.13409    -8.24549     0.00878    -0.03164     0.01175
  largest force 4.2 meV/Å
```

The last point's cell, and its atoms' positions in Å and forces in eV/Å, follow. The atoms are in the order 44 F, 2 Ti, 3 Mn, 2 Fe, 2 Zr and 3 Sn.

```
  volume of cell :      704.32
      direct lattice vectors                 reciprocal lattice vectors
     7.663986500  0.007998900  0.003915000     0.130549696 -0.061732092 -0.009532781
     3.690093800  7.803731700 -0.000006300    -0.000122887  0.128201913 -0.021371870
     1.789996600  1.965944100 11.782676500    -0.000043377  0.000020580  0.084873516

 POSITION                                       TOTAL-FORCE (eV/Angst)
 -----------------------------------------------------------------------------------
      8.00834      4.28142     10.94018        -0.000160     -0.000352      0.003264
      6.02074      6.40322     10.23720         0.000208      0.001639      0.003374
      2.53337      2.86630      6.64229        -0.001225      0.000552     -0.002092
      8.18178      2.52193      8.21874        -0.001317     -0.000817      0.000408
      9.94891      6.50327      2.78274         0.000382      0.000139     -0.001022
      9.94710      4.45257      8.71909        -0.000825     -0.000001      0.001044
      8.22110      2.46113      4.73198        -0.000337     -0.000115     -0.001314
      2.81818      4.46736      0.94585        -0.000006     -0.000558      0.000868
      9.74362      6.01677      6.76706        -0.000233     -0.000500     -0.000996
      6.01338      2.42472      6.52260         0.001391      0.000973     -0.001728
      4.23125      6.47917      0.95134        -0.000549     -0.000563      0.000316
      8.12423      8.35190     10.93744         0.001142     -0.000134      0.001487
      2.25744      2.45568     10.35535         0.000495     -0.000552      0.003503
      6.40209      8.60040      5.01393        -0.000817     -0.000324     -0.001235
      8.09150      6.40439      8.63686        -0.001316      0.000387      0.001773
      4.44483      7.44896      3.80561         0.000479     -0.000391     -0.000004
      9.86981      8.26887      8.45862         0.000100      0.000300      0.000461
      6.93062      7.42732      2.84587        -0.000138     -0.000665     -0.000515
      6.70507      0.76776      1.14392        -0.000125      0.002545      0.000579
      6.01279      0.83649      4.26903         0.000139      0.000095     -0.001677
      8.20447      6.63190      4.84212        -0.000458     -0.000276     -0.002018
      8.13990      2.82579      0.75642        -0.003819      0.000065      0.000841
      4.31623      4.43876     10.65696         0.000735     -0.000017      0.002261
     10.03078      6.38966     10.43704         0.000690      0.000314      0.004120
      9.92716      4.61167      4.52515         0.000179     -0.000684     -0.000942
      4.17924      2.48512      8.50786         0.000802      0.000506     -0.001792
      8.16575      5.33766      1.31155         0.000035      0.000282      0.000359
      6.14497      4.48840      8.23005         0.001397     -0.000356      0.000678
      6.49395      2.85488      2.68052         0.000340      0.000749     -0.002019
      5.93663      4.29079      0.62233         0.000072     -0.003206      0.000443
      6.71256      4.57548      4.94980        -0.000290     -0.000712     -0.002016
      4.38369      2.93328      4.44417         0.000295      0.000102     -0.001516
      8.14930      7.57272      0.69927         0.000462      0.000287      0.001787
     11.74963      8.37124     10.73176        -0.000002      0.000644      0.002040
      6.27395      2.59134     10.13813        -0.001164     -0.001070      0.002878
     11.20393      7.92991      6.15960        -0.000112     -0.000867     -0.001243
      4.09380      6.38170      8.35428         0.000372      0.000311     -0.000701
      2.34134      2.50827      2.71727         0.000365     -0.000070     -0.001835
      6.02744      8.46734      8.40097         0.000419     -0.001972      0.000026
      5.71893      5.42548      2.86001        -0.000576      0.000145     -0.001738
      2.05514      0.63061      0.85229        -0.000059      0.000688      0.001150
      6.32077      6.62701      6.61453        -0.000429     -0.000582     -0.001576
      4.44392      5.61722      5.28737         0.000135     -0.000032     -0.001223
      4.49881      2.27683      1.12617         0.003278      0.001296      0.001268
      2.33421      2.51174      8.61757         0.000299     -0.000706     -0.001490
      9.93781      6.43560      8.69276        -0.000078     -0.000436     -0.002031
      6.32394      2.54440      0.85420         0.000114      0.000351     -0.000112
      6.17785      2.54787      8.41072        -0.000237     -0.000101     -0.002525
      6.09845      6.42061      8.49612        -0.000014      0.001226     -0.001690
      2.47228      2.71106      4.74433         0.000773      0.000435      0.000070
      6.30439      2.70894      4.64917        -0.000660      0.000269      0.001252
     10.35084      6.73432      4.90697         0.000510      0.000151      0.001090
      6.35846      6.39650      1.05252         0.000276      0.000886      0.000005
      2.50469      2.53391      0.74750        -0.000883      0.000876     -0.000085
      6.16646      6.56886      4.57152        -0.000338      0.000483     -0.000258
      9.86391      6.50753      0.82530         0.000286     -0.000638      0.000051
 -----------------------------------------------------------------------------------
    total drift:                               -0.008954      0.005222     -0.025909
```

This is the unstrained structure of polymorph F1. Reduced by its symmetry, with the conventional cell in Å and degrees and one atom of each site, it is:

```
P1; a 7.664, b 8.632, c 12.079, α 77.8, β 81.4, γ 64.6
Zr 0.889 0.757 0.416
Zr 0.425 0.797 0.089
Ti 0.068 0.138 0.731
Ti 0.817 0.638 0.737
Mn 0.660 0.307 0.072
Mn 0.569 0.146 0.714
Mn 0.319 0.641 0.721
Fe 0.110 0.246 0.403
Fe 0.611 0.247 0.394
Sn 0.163 0.309 0.063
Sn 0.356 0.744 0.388
Sn 0.878 0.815 0.070
F 0.677 0.314 0.928
F 0.293 0.601 0.869
F 0.090 0.225 0.564
F 0.834 0.147 0.697
F 0.871 0.773 0.236
F 0.941 0.383 0.740
F 0.876 0.213 0.401
F 0.083 0.552 0.080
F 0.836 0.626 0.574
F 0.573 0.171 0.553
F 0.143 0.810 0.081
F 0.441 0.836 0.928
F 0.044 0.093 0.879
F 0.257 0.995 0.425
F 0.579 0.635 0.733
F 0.084 0.873 0.323
F 0.697 0.878 0.718
F 0.419 0.891 0.241
F 0.817 0.073 0.097
F 0.693 0.015 0.362
F 0.616 0.746 0.411
F 0.881 0.345 0.064
F 0.188 0.341 0.904
F 0.816 0.595 0.886
F 0.968 0.493 0.384
F 0.311 0.136 0.722
F 0.724 0.655 0.111
F 0.447 0.399 0.698
F 0.646 0.308 0.227
F 0.504 0.536 0.053
F 0.547 0.480 0.420
F 0.349 0.281 0.377
F 0.590 0.955 0.059
F 0.915 0.842 0.911
F 0.562 0.115 0.860
F 0.914 0.884 0.522
F 0.061 0.639 0.709
F 0.125 0.263 0.231
F 0.184 0.905 0.713
F 0.384 0.634 0.243
F 0.221 0.062 0.072
F 0.353 0.707 0.561
F 0.183 0.607 0.449
F 0.436 0.267 0.095
Zr has 8 F at 1.90–2.20 Å; Ti has 6 F at 1.74–2.02 Å; Mn has 5 or 6 F at 1.72–2.05 Å; Fe has 6 F at 1.91–2.04 Å; Sn has 6 to 8 F at 1.87–2.15 Å.
```

Tensors and directions refer to the frame that has x along a and y in the plane of a and b. In it the conventional cell's vectors, in Å, are:

```
a = 7.6640 0.0080 0.0039
b = 3.6901 7.8037 0.0000
c = 1.7900 1.9659 11.7827
```

### The strained cells

Hooke's law in Voigt's notation is σ = C ε, where the indices 1 to 6 stand for xx, yy, zz, yz, xz and xy, and a shear is the engineering strain, twice the tensor's entry. The symmetry of this cell leaves 21 independent constants. Each strain gives six stresses, and 6 strains fix them all. Each is taken with both signs, and half the difference of the two stresses is used, which cancels the stress at rest and the term of second order. In each run the first point has the atoms carried along by the strain, and the later ones relax them at a fixed cell. The last geometry is calculated again, from its own orbitals, since the stress settles later than the energy. The forces' change between such repeats is their noise, and can take them a little over the limit.

Strain 1 is ε₁ = 1%.

```
point 1
DAV:  30    -0.518089052287E+03    0.13825E-05   -0.32447E-06  9184   0.234E-02
   1 F= -.51808905E+03 E0= -.51808905E+03  d E =-.165741E-80  mag=    21.0000
  in kB     -37.99607   -13.04179   -11.90708    -0.03459     0.09868    -0.28876
  largest force 219.1 meV/Å
point 2
DAV:  17    -0.518110729702E+03   -0.14775E-05   -0.48036E-06  9848   0.284E-02
   1 F= -.51811073E+03 E0= -.51811073E+03  d E =-.282111E-41  mag=    21.0000
  in kB     -28.35886   -10.68320   -10.64596     0.07007    -0.64480     0.09075
  largest force 45.4 meV/Å
point 3
DAV:  14    -0.518111267164E+03    0.31096E-06   -0.56683E-06 10224   0.308E-02
   1 F= -.51811127E+03 E0= -.51811127E+03  d E =-.302390E-27  mag=    21.0000
  in kB     -28.67052   -10.43688    -9.72264     0.07852    -0.62398     0.16967
  largest force 49.3 meV/Å
point 4
DAV:  32    -0.518111270145E+03    0.11003E-05   -0.64011E-06  9408   0.243E-02
   1 F= -.51811127E+03 E0= -.51811127E+03  d E =-.459185E-73  mag=    21.0000
  in kB     -28.66784   -10.44925    -9.71639     0.07897    -0.62167     0.17531
  largest force 46.7 meV/Å
point 5
DAV:  13    -0.518111204656E+03    0.18378E-05   -0.16339E-05 14024   0.429E-02
   1 F= -.51811120E+03 E0= -.51811120E+03  d E =-.379161E-28  mag=    21.0000
  in kB     -28.19534   -10.48434    -9.99104     0.09545    -0.75388     0.17452
  largest force 99.9 meV/Å
point 6
DAV:  14    -0.518112283917E+03   -0.97938E-06   -0.39974E-06  9328   0.204E-02
   1 F= -.51811228E+03 E0= -.51811228E+03  d E =-.831902E-20  mag=    21.0000
  in kB     -28.59987   -10.57101   -10.09740     0.08251    -0.67194     0.18408
  largest force 18.0 meV/Å
point 7
DAV:  14    -0.518112283434E+03   -0.66284E-07   -0.18716E-06  7704   0.165E-02
   1 F= -.51811228E+03 E0= -.51811228E+03  d E =-.601150E-16  mag=    21.0000
  in kB     -28.45053   -10.59385    -9.96716     0.09462    -0.70415     0.21204
  largest force 20.2 meV/Å
point 8
DAV:  14    -0.518112346936E+03    0.18226E-06   -0.16322E-06  7360   0.173E-02
   1 F= -.51811235E+03 E0= -.51811235E+03  d E =-.543013E-14  mag=    21.0000
  in kB     -28.44121   -10.47578    -9.92665     0.08146    -0.72622     0.18418
  largest force 13.5 meV/Å
point 9
DAV:  14    -0.518112326988E+03   -0.16858E-06   -0.15673E-06  7272   0.153E-02
   1 F= -.51811233E+03 E0= -.51811233E+03  d E =-.222984E-12  mag=    21.0000
  in kB     -28.46765   -10.52068   -10.01003     0.08568    -0.68245     0.20399
  largest force 11.9 meV/Å
point 10
DAV:  14    -0.518112304973E+03   -0.13529E-06   -0.17976E-06  7712   0.171E-02
   1 F= -.51811230E+03 E0= -.51811230E+03  d E =-.273909E-28  mag=    21.0000
  in kB     -28.40675   -10.61359   -10.18454     0.09138    -0.71867     0.21684
  largest force 20.8 meV/Å
point 11
DAV:  14    -0.518112310554E+03   -0.42961E-06   -0.18976E-06  7816   0.176E-02
   1 F= -.51811231E+03 E0= -.51811231E+03  d E =-.538262E-27  mag=    21.0000
  in kB     -28.49714   -10.52787    -9.90434     0.08644    -0.71177     0.19349
  largest force 11.5 meV/Å
point 12
DAV:  14    -0.518112321691E+03   -0.43103E-07   -0.17182E-06  7616   0.160E-02
   1 F= -.51811232E+03 E0= -.51811232E+03  d E =-.788483E-26  mag=    21.0000
  in kB     -28.37308   -10.43480    -9.99937     0.06823    -0.72460     0.20527
  largest force 8.4 meV/Å
point 13
DAV:  14    -0.518112348635E+03   -0.40628E-06   -0.16757E-06  7360   0.165E-02
   1 F= -.51811235E+03 E0= -.51811235E+03  d E =-.213584E-24  mag=    21.0000
  in kB     -28.39977   -10.54385   -10.08562     0.09516    -0.71742     0.20638
  largest force 11.5 meV/Å
point 14
DAV:  30    -0.518112327365E+03    0.10485E-05   -0.32041E-06  9176   0.239E-02
   1 F= -.51811233E+03 E0= -.51811233E+03  d E =-.353817E-17  mag=    21.0000
  in kB     -28.38584   -10.44206   -10.00866     0.06849    -0.72559     0.20502
  largest force 8.2 meV/Å
point 15
DAV:  14    -0.518112330112E+03   -0.15429E-06   -0.19838E-06  8208   0.177E-02
   1 F= -.51811233E+03 E0= -.51811233E+03  d E =-.613055E-33  mag=    21.0000
  in kB     -28.40157   -10.56518   -10.21948     0.09715    -0.74246     0.20668
  largest force 15.3 meV/Å
point 16
DAV:  14    -0.518112321243E+03   -0.18833E-06   -0.18953E-06  7848   0.167E-02
   1 F= -.51811232E+03 E0= -.51811232E+03  d E =-.167506E-19  mag=    21.0000
  in kB     -28.39710   -10.52776   -10.21429     0.09094    -0.70810     0.20323
  largest force 16.8 meV/Å
point 17
DAV:  14    -0.518112204390E+03   -0.37119E-06   -0.21926E-06  8096   0.176E-02
   1 F= -.51811220E+03 E0= -.51811220E+03  d E =-.114222E-13  mag=    21.0000
  in kB     -28.35324   -10.42890    -9.90565     0.03290    -0.76677     0.20581
  largest force 29.8 meV/Å
point 18
DAV:  14    -0.518112340266E+03    0.36394E-07   -0.16865E-06  7624   0.174E-02
   1 F= -.51811234E+03 E0= -.51811234E+03  d E =-.188873E-25  mag=    21.0000
  in kB     -28.37949   -10.53822    -9.96317     0.10250    -0.71613     0.21558
  largest force 7.5 meV/Å
point 19
DAV:  14    -0.518112354895E+03   -0.16100E-06   -0.12057E-06  7184   0.132E-02
   1 F= -.51811235E+03 E0= -.51811235E+03  d E =-.118772E-23  mag=    21.0000
  in kB     -28.42131   -10.55641   -10.05921     0.06955    -0.72811     0.21039
  largest force 11.1 meV/Å
point 20
DAV:  14    -0.518112356923E+03   -0.16589E-07   -0.17963E-06  7216   0.155E-02
   1 F= -.51811236E+03 E0= -.51811236E+03  d E =-.130065E-22  mag=    21.0000
  in kB     -28.35723   -10.49851   -10.04277     0.08025    -0.75513     0.21344
  largest force 14.8 meV/Å
point 21
DAV:  14    -0.518112340189E+03   -0.25730E-06   -0.13380E-06  7200   0.141E-02
   1 F= -.51811234E+03 E0= -.51811234E+03  d E =-.437121E-22  mag=    21.0000
  in kB     -28.39996   -10.55315    -9.98288     0.10112    -0.71678     0.21336
  largest force 13.5 meV/Å
point 22
DAV:  14    -0.518112340938E+03   -0.18721E-07   -0.22049E-07  6648   0.637E-03
   1 F= -.51811234E+03 E0= -.51811234E+03  d E =-.104758E-21  mag=    21.0000
  in kB     -28.38301   -10.53795    -9.96776     0.10079    -0.71670     0.21218
  largest force 7.2 meV/Å
```

The last point's cell, positions and forces are:

```
  volume of cell :      711.36
      direct lattice vectors                 reciprocal lattice vectors
     7.740626400  0.007998900  0.003915000     0.129257124 -0.061732091 -0.009532781
     3.726994700  7.803731700 -0.000006300    -0.000121670  0.128201913 -0.021371870
     1.807896600  1.965944100 11.782676500    -0.000042948  0.000020580  0.084873516

 POSITION                                       TOTAL-FORCE (eV/Angst)
 -----------------------------------------------------------------------------------
      8.15129      4.26379     10.92759        -0.000293     -0.000446      0.002577
      6.09220      6.40716     10.23698        -0.001083     -0.001228     -0.000628
      2.45753      2.85172      6.63884        -0.000773      0.001860      0.000998
      8.26259      2.52118      8.33145         0.001365     -0.004222      0.000469
     10.05438      6.49607      2.78643        -0.000551      0.001644     -0.000245
     10.05012      4.45499      8.71742        -0.001223     -0.000541     -0.000848
      8.30053      2.47176      4.64974         0.000046      0.001735      0.001679
      2.83079      4.47402      0.94182         0.000387     -0.001230      0.001958
      9.85138      6.02060      6.76482        -0.000837     -0.000537     -0.000097
      6.16390      2.43015      6.53870         0.001648      0.001438      0.000464
      4.27455      6.48003      0.94854         0.000425     -0.000141     -0.001062
      8.21055      8.35670     10.93568        -0.000293     -0.002934     -0.000302
      2.35218      2.44421     10.35796         0.000785      0.000683     -0.000624
      6.44467      8.59098      5.01568         0.000352      0.000910      0.002669
      8.18319      6.41023      8.62157         0.000823     -0.004187      0.000896
      4.49134      7.43372      3.80252        -0.000673      0.000861      0.001606
      9.96755      8.28233      8.46951        -0.003057     -0.001672      0.000427
      6.98570      7.43034      2.84668        -0.002363      0.000920     -0.000689
      6.75827      0.76401      1.15050         0.000667      0.003705     -0.000811
      6.08190      0.82482      4.27924        -0.000772      0.001982      0.001626
      8.28206      6.61897      4.83273        -0.000397      0.000034     -0.000739
      8.21967      2.80603      0.82483        -0.006443      0.000108     -0.002128
      4.30897      4.47885     10.64724         0.000142      0.002275     -0.000883
     10.11262      6.39761     10.44017        -0.000092      0.000090     -0.001209
     10.04651      4.60272      4.52444         0.001299      0.000845     -0.000026
      4.21093      2.50495      8.42948        -0.000816      0.002995     -0.000346
      8.24771      5.34237      1.31202        -0.000242     -0.001266     -0.000132
      6.20451      4.49927      8.24429         0.001350     -0.000863     -0.000312
      6.47229      2.84591      2.67637         0.001438      0.001719     -0.002722
      6.02561      4.28991      0.60050        -0.000223     -0.006968     -0.001859
      6.76473      4.56766      4.94146        -0.000533      0.000530      0.001418
      4.42467      2.89767      4.52933        -0.000458      0.001881      0.001579
      8.23781      7.56821      0.71405         0.000669     -0.000681     -0.001518
     11.86143      8.39884     10.73449         0.001027      0.000261     -0.001542
      6.25815      2.62239     10.16321        -0.001620     -0.000464      0.000279
     11.32263      7.92078      6.15367        -0.001072     -0.000247      0.001087
      4.12261      6.39469      8.37733        -0.001113      0.001544     -0.000652
      2.43708      2.50481      2.71074         0.000610     -0.002303     -0.000222
      6.09523      8.46341      8.39883         0.004894      0.000631     -0.000177
      5.78554      5.42238      2.84769        -0.000557      0.000397      0.000552
      2.09603      0.63201      0.84213         0.000264     -0.000620     -0.004661
      6.37592      6.61581      6.61091         0.001867      0.001706      0.000324
      4.49193      5.61310      5.28146        -0.000902      0.001439      0.002914
      4.54324      2.29441      1.03326         0.005637     -0.000431     -0.001594
      2.36189      2.51432      8.61977        -0.001989     -0.003544     -0.002589
     10.03487      6.44267      8.69460        -0.000991     -0.000845     -0.001480
      6.38774      2.54104      0.84375        -0.000399      0.000447     -0.001117
      6.23461      2.55854      8.43260         0.002805     -0.000694      0.000389
      6.16021      6.42712      8.49476        -0.000408     -0.000522     -0.001120
      2.48758      2.69940      4.73982         0.001223      0.001382      0.002588
      6.36697      2.69834      4.65157        -0.000345      0.002436      0.004462
     10.46409      6.72389      4.90624        -0.000481      0.000908      0.000966
      6.43117      6.39625      1.04935         0.001285      0.001028      0.000550
      2.52467      2.53880      0.73764         0.000559      0.000407     -0.000429
      6.22815      6.56123      4.56712        -0.000570      0.000438      0.000916
      9.96647      6.51086      0.83048         0.000003     -0.002652     -0.000633
 -----------------------------------------------------------------------------------
    total drift:                               -0.000948     -0.001755     -0.008694
```

Strain 1 reversed is ε₁ = −1%.

```
point 1
DAV:  30    -0.518081475364E+03   -0.72226E-06   -0.18672E-06  9168   0.208E-02
   1 F= -.51808148E+03 E0= -.51808148E+03  d E =-.173753E-30  mag=    21.0000
  in kB      24.75114    -2.81867    -4.32734     0.01541    -0.19637     0.34456
  largest force 241.5 meV/Å
point 2
DAV:  17    -0.518104546226E+03   -0.41613E-06   -0.39649E-06  9320   0.226E-02
   1 F= -.51810455E+03 E0= -.51810455E+03  d E =-.173354E-22  mag=    21.0000
  in kB      12.50772    -5.92972    -7.88754    -0.10550     0.36134    -0.01223
  largest force 41.4 meV/Å
point 3
DAV:  15    -0.518108850724E+03   -0.13459E-05   -0.75501E-06 11760   0.254E-02
   1 F= -.51810885E+03 E0= -.51810885E+03  d E =-.201019E-13  mag=    21.0000
  in kB      11.82052    -5.88727    -7.50343    -0.14842     0.65731    -0.19967
  largest force 47.9 meV/Å
point 4
DAV:  14    -0.518111227231E+03   -0.22598E-05   -0.12472E-05 13584   0.312E-02
   1 F= -.51811123E+03 E0= -.51811123E+03  d E =-.149412E-90  mag=    21.0000
  in kB      10.80421    -5.81537    -6.53368    -0.06806     0.76081    -0.14014
  largest force 37.3 meV/Å
point 5
DAV:  14    -0.518111657799E+03   -0.21903E-06   -0.38786E-06  8992   0.224E-02
   1 F= -.51811166E+03 E0= -.51811166E+03  d E =-.782577E-87  mag=    21.0000
  in kB      11.03120    -5.52719    -5.82262    -0.07217     0.77721    -0.15269
  largest force 16.7 meV/Å
point 6
DAV:  14    -0.518111772006E+03   -0.59584E-06   -0.25510E-06  8304   0.193E-02
   1 F= -.51811177E+03 E0= -.51811177E+03  d E =-.132159E-82  mag=    21.0000
  in kB      11.04221    -5.71918    -5.50023    -0.04725     0.81477    -0.13854
  largest force 14.7 meV/Å
point 7
DAV:  14    -0.518112040304E+03   -0.94806E-08   -0.32423E-06  8928   0.231E-02
   1 F= -.51811204E+03 E0= -.51811204E+03  d E =-.123626E-78  mag=    21.0000
  in kB      10.14054    -5.82054    -5.93260    -0.08747     0.83868    -0.15065
  largest force 11.6 meV/Å
point 8
DAV:  14    -0.518112001416E+03    0.57858E-07   -0.18269E-06  7640   0.169E-02
   1 F= -.51811200E+03 E0= -.51811200E+03  d E =-.302276E-77  mag=    21.0000
  in kB      10.70108    -5.69499    -5.65610    -0.04219     0.85175    -0.13171
  largest force 7.0 meV/Å
point 9
DAV:  30    -0.518111986377E+03   -0.63737E-06   -0.19396E-05 13440   0.370E-02
   1 F= -.51811199E+03 E0= -.51811199E+03  d E =-.979250E-26  mag=    21.0001
  in kB      10.71534    -5.68775    -5.63550    -0.04474     0.85189    -0.13660
  largest force 7.4 meV/Å
point 10
DAV:  14    -0.518112122167E+03   -0.22366E-06   -0.18073E-06  8232   0.169E-02
   1 F= -.51811212E+03 E0= -.51811212E+03  d E =-.132613E-19  mag=    21.0000
  in kB      10.14879    -5.75894    -5.78704    -0.05668     0.84554    -0.15546
  largest force 9.2 meV/Å
point 11
DAV:  14    -0.518112106880E+03   -0.17022E-06   -0.12404E-06  7560   0.148E-02
   1 F= -.51811211E+03 E0= -.51811211E+03  d E =-.331040E-84  mag=    21.0000
  in kB      10.42106    -5.72901    -5.70155    -0.05184     0.85719    -0.14029
  largest force 3.9 meV/Å
point 12
DAV:  14    -0.518112107445E+03   -0.47003E-07   -0.17812E-07  7128   0.589E-03
   1 F= -.51811211E+03 E0= -.51811211E+03  d E =-.706184E-75  mag=    21.0000
  in kB      10.40089    -5.75115    -5.72118    -0.05274     0.85694    -0.14064
  largest force 3.4 meV/Å
```

The last point's cell, positions and forces are:

```
  volume of cell :      697.28
      direct lattice vectors                 reciprocal lattice vectors
     7.587346600  0.007998900  0.003915000     0.131868381 -0.061732093 -0.009532780
     3.653192900  7.803731700 -0.000006300    -0.000124128  0.128201913 -0.021371870
     1.772096600  1.965944100 11.782676500    -0.000043816  0.000020580  0.084873516

 POSITION                                       TOTAL-FORCE (eV/Angst)
 -----------------------------------------------------------------------------------
      7.84296      4.29079     10.97260        -0.000993      0.000398      0.001911
      5.94366      6.40408     10.23377        -0.000065      0.001927      0.002317
      2.62055      2.88096      6.64493         0.000614      0.000811     -0.001580
      8.10851      2.52852      8.08520        -0.000032     -0.000530     -0.000339
      9.84082      6.50669      2.77927         0.000232      0.000913     -0.000378
      9.84332      4.45238      8.71577         0.000309      0.000323      0.002517
      8.14353      2.45561      4.82844         0.000206     -0.000172     -0.001981
      2.80228      4.46116      0.96137        -0.000010      0.000041      0.001498
      9.63078      6.01565      6.76504        -0.000037      0.000215     -0.001625
      5.85813      2.42060      6.50192        -0.000343      0.000415     -0.001779
      4.18457      6.47937      0.95192         0.000129     -0.000202      0.001598
      8.03766      8.34622     10.93824        -0.000017     -0.000246      0.002083
      2.15101      2.47090     10.34219        -0.000066     -0.000206      0.002384
      6.35763      8.60960      5.01029        -0.000649     -0.000681     -0.002434
      7.99948      6.40284      8.65625        -0.000218      0.000137      0.001274
      4.39939      7.46436      3.80408         0.000159      0.000408     -0.001074
      9.77353      8.25711      8.43917         0.000170     -0.000378      0.000645
      6.87854      7.42433      2.84281        -0.000667      0.000114     -0.000036
      6.64760      0.77202      1.15376         0.000269     -0.000692      0.001308
      5.94877      0.84852      4.25379         0.000460     -0.000025     -0.001551
      8.12574      6.64557      4.84725         0.000050      0.000548     -0.002531
      8.05615      2.83834      0.68051         0.000813     -0.000128      0.001152
      4.34164      4.39312     10.68507         0.000584     -0.000140      0.002587
      9.95358      6.38225     10.42791         0.000344      0.000358      0.001351
      9.81058      4.61954      4.52712         0.000498      0.000142     -0.002379
      4.14567      2.46672      8.59500         0.000155     -0.000003      0.001799
      8.08132      5.33453      1.30670        -0.000020      0.000196      0.001221
      6.08849      4.47322      8.21516        -0.000054     -0.000546      0.001110
      6.52827      2.86964      2.69109         0.000377      0.000318      0.001120
      5.84809      4.29131      0.65022        -0.000162      0.001360      0.001940
      6.65908      4.58300      4.95433        -0.000556     -0.000231     -0.002706
      4.34436      2.96349      4.35410         0.000140      0.000274     -0.002656
      8.05875      7.58326      0.67964        -0.000110      0.000147      0.001884
     11.63840      8.33839     10.73153         0.000175     -0.001063      0.001878
      6.30667      2.54937     10.09806         0.001157     -0.001608      0.001530
     11.08828      7.93772      6.16179        -0.000411     -0.000583     -0.001991
      4.06401      6.36478      8.32095         0.000458      0.000156      0.000721
      2.23386      2.51205      2.73341         0.000226     -0.000582      0.000041
      5.95614      8.47198      8.39586        -0.000142     -0.000015      0.000566
      5.65139      5.43073      2.86973        -0.000371      0.000106     -0.001000
      2.00975      0.63022      0.87098        -0.000368      0.000075      0.001768
      6.26750      6.63488      6.61516         0.000245     -0.001593     -0.001792
      4.39674      5.62017      5.28966        -0.000230      0.000111     -0.002630
      4.45385      2.26645      1.24744        -0.000762      0.000203      0.001256
      2.30564      2.50983      8.60815         0.000475      0.000367     -0.003258
      9.84079      6.42870      8.68597        -0.000351     -0.000476     -0.001816
      6.25725      2.54793      0.87823         0.000798      0.000213      0.001780
      6.12402      2.53389      8.37900        -0.000528      0.000260     -0.000522
      6.03617      6.41311      8.49454        -0.000448      0.000224      0.000175
      2.46003      2.72312      4.75334        -0.000275     -0.000496     -0.003316
      6.24454      2.71856      4.64696         0.000144      0.000657     -0.003261
     10.24061      6.74420      4.90423        -0.000291     -0.000558     -0.001291
      6.28472      6.39877      1.05425        -0.000372     -0.000646      0.000933
      2.48417      2.52955      0.77261        -0.000366     -0.000093      0.000871
      6.10540      6.57643      4.57274        -0.000232      0.000435     -0.000147
      9.75824      6.50747      0.82044        -0.000042      0.000039      0.000857
 -----------------------------------------------------------------------------------
    total drift:                                0.004252     -0.001116     -0.012859
```

Strain 2 is ε₂ = 1%.

```
point 1
DAV:  33    -0.518089543490E+03    0.42281E-07   -0.43218E-06  9112   0.261E-02
   1 F= -.51808954E+03 E0= -.51808954E+03  d E =-.105869E-39  mag=    21.0000
  in kB     -12.97163   -37.40367   -12.29012    -0.18173     0.21492    -0.31857
  largest force 253.8 meV/Å
point 2
DAV:  14    -0.518108787836E+03    0.54874E-06   -0.15288E-05 13824   0.366E-02
   1 F= -.51810879E+03 E0= -.51810879E+03  d E =-.672186E-23  mag=    21.0000
  in kB     -10.29863   -27.15369    -8.94349    -0.20878    -0.40594     0.14057
  largest force 117.1 meV/Å
point 3
DAV:  14    -0.518108730743E+03   -0.20080E-05   -0.13862E-05 12680   0.282E-02
   1 F= -.51810873E+03 E0= -.51810873E+03  d E =-.185667E-14  mag=    21.0000
  in kB     -10.37249   -27.72916    -9.21711    -0.12615    -0.21425     0.28258
  largest force 110.0 meV/Å
point 4
DAV:  12    -0.518110098749E+03    0.18456E-05   -0.98518E-06 11840   0.391E-02
   1 F= -.51811010E+03 E0= -.51811010E+03  d E =-.556411E-30  mag=    21.0000
  in kB     -10.50714   -28.12195    -9.29603    -0.17523    -0.33638     0.15498
  largest force 15.2 meV/Å
point 5
DAV:  14    -0.518109920871E+03    0.75383E-06   -0.28517E-06  8744   0.217E-02
   1 F= -.51810992E+03 E0= -.51810992E+03  d E =-.629558E-27  mag=    21.0000
  in kB     -10.41721   -28.07166    -9.18547    -0.15694    -0.26876     0.13850
  largest force 51.7 meV/Å
point 6
DAV:  14    -0.518110181404E+03   -0.66018E-06   -0.20782E-06  8328   0.187E-02
   1 F= -.51811018E+03 E0= -.51811018E+03  d E =-.175787E-21  mag=    21.0000
  in kB     -10.49523   -28.02641    -9.28869    -0.16451    -0.31680     0.16838
  largest force 10.5 meV/Å
point 7
DAV:  14    -0.518110184030E+03   -0.55661E-07   -0.23947E-06  7232   0.181E-02
   1 F= -.51811018E+03 E0= -.51811018E+03  d E =-.161572E-18  mag=    21.0000
  in kB     -10.32671   -27.76506    -9.14193    -0.16690    -0.30021     0.18522
  largest force 21.0 meV/Å
point 8
DAV:  14    -0.518110216963E+03   -0.37777E-06   -0.17661E-06  7120   0.161E-02
   1 F= -.51811022E+03 E0= -.51811022E+03  d E =-.124268E-15  mag=    21.0000
  in kB     -10.48692   -27.99312    -9.25672    -0.16562    -0.30994     0.16660
  largest force 11.8 meV/Å
point 9
DAV:  32    -0.518110189522E+03    0.16484E-05   -0.18064E-06  8904   0.201E-02
   1 F= -.51811019E+03 E0= -.51811019E+03  d E =-.140198E-51  mag=    21.0000
  in kB     -10.51510   -28.03988    -9.29248    -0.16522    -0.31700     0.17023
  largest force 7.8 meV/Å
point 10
DAV:  14    -0.518110204380E+03   -0.29875E-07   -0.23481E-06  8424   0.186E-02
   1 F= -.51811020E+03 E0= -.51811020E+03  d E =-.260879E-13  mag=    21.0000
  in kB     -10.30860   -27.93048    -9.29636    -0.15729    -0.28705     0.18063
  largest force 9.0 meV/Å
point 11
DAV:  14    -0.518110253486E+03   -0.34778E-06   -0.18246E-06  7448   0.162E-02
   1 F= -.51811025E+03 E0= -.51811025E+03  d E =-.736744E-18  mag=    21.0000
  in kB     -10.33791   -27.96722    -9.34034    -0.16306    -0.34055     0.16414
  largest force 10.3 meV/Å
point 12
DAV:  14    -0.518110251078E+03   -0.18833E-06   -0.14843E-06  7152   0.142E-02
   1 F= -.51811025E+03 E0= -.51811025E+03  d E =-.272889E-12  mag=    21.0000
  in kB     -10.31406   -27.94446    -9.30797    -0.16232    -0.31597     0.18230
  largest force 11.3 meV/Å
point 13
DAV:  14    -0.518110204440E+03   -0.79868E-07   -0.18442E-06  7640   0.150E-02
   1 F= -.51811020E+03 E0= -.51811020E+03  d E =-.585025E-11  mag=    21.0000
  in kB     -10.18427   -27.87075    -9.41414    -0.15867    -0.32166     0.17472
  largest force 13.2 meV/Å
point 14
DAV:  14    -0.518110240539E+03   -0.76408E-06   -0.19656E-06  7608   0.167E-02
   1 F= -.51811024E+03 E0= -.51811024E+03  d E =-.332652E-89  mag=    21.0000
  in kB     -10.28958   -27.94980    -9.31183    -0.16551    -0.34073     0.16974
  largest force 5.0 meV/Å
point 15
DAV:  31    -0.518110246504E+03    0.23496E-05   -0.26846E-06  9072   0.227E-02
   1 F= -.51811025E+03 E0= -.51811025E+03  d E =-.254162E-64  mag=    21.0000
  in kB     -10.35384   -28.00512    -9.36019    -0.16451    -0.33953     0.17469
  largest force 3.0 meV/Å
point 16
DAV:  14    -0.518110241937E+03   -0.45511E-07   -0.34184E-07  8160   0.771E-03
   1 F= -.51811024E+03 E0= -.51811024E+03  d E =-.136055E-21  mag=    21.0000
  in kB     -10.32800   -27.98324    -9.34296    -0.16465    -0.34006     0.17483
  largest force 2.4 meV/Å
```

The last point's cell, positions and forces are:

```
  volume of cell :      711.36
      direct lattice vectors                 reciprocal lattice vectors
     7.663986500  0.008078900  0.003915000     0.130549696 -0.061120884 -0.009532781
     3.690093800  7.881769000 -0.000006300    -0.000122887  0.126932587 -0.021371869
     1.789996600  1.985603500 11.782676500    -0.000043377  0.000020376  0.084873516

 POSITION                                       TOTAL-FORCE (eV/Angst)
 -----------------------------------------------------------------------------------
      8.01744      4.34158     10.93443        -0.000600     -0.000926     -0.001134
      6.01647      6.48029     10.23560         0.000592     -0.000232     -0.001541
      2.51617      2.88043      6.64049         0.000549     -0.001084      0.000380
      8.17763      2.54284      8.24732        -0.000646      0.000670      0.000069
      9.94299      6.57557      2.78226        -0.000066      0.000108     -0.000078
      9.95306      4.49176      8.70469        -0.000407     -0.001034     -0.000922
      8.21995      2.48848      4.72028        -0.000024      0.000778     -0.000168
      2.80471      4.50803      0.94131         0.000041     -0.000472     -0.000555
      9.74078      6.07834      6.76370         0.000369      0.000809      0.000199
      6.04303      2.45599      6.53281         0.000602      0.000694      0.000908
      4.22676      6.55138      0.95202        -0.000220     -0.000336     -0.000320
      8.12289      8.42428     10.93935         0.000274     -0.000676     -0.000216
      2.27211      2.48935     10.35427        -0.000533      0.001350     -0.000465
      6.39059      8.68552      4.99987        -0.000009     -0.000117     -0.000242
      8.09040      6.46327      8.63825        -0.000996      0.001927     -0.000921
      4.43941      7.51138      3.80307         0.000015     -0.000471     -0.000249
      9.87149      8.33276      8.46765         0.001794     -0.000349     -0.000319
      6.92505      7.49469      2.84612        -0.000199     -0.000899      0.000532
      6.69374      0.78470      1.12553        -0.001573     -0.000032     -0.000506
      6.01660      0.84406      4.29430         0.000416      0.000381      0.000318
      8.20082      6.68636      4.83479        -0.000283     -0.000107     -0.000478
      8.13855      2.85613      0.77420         0.000315     -0.000535      0.002322
      4.31509      4.49261     10.65518        -0.000316      0.000305     -0.000557
     10.03786      6.44025     10.43076        -0.000533     -0.000411     -0.000490
      9.93808      4.64787      4.52865         0.000340     -0.000134      0.001390
      4.19030      2.51616      8.49572        -0.000958      0.001539      0.001360
      8.16188      5.40144      1.30390        -0.000395     -0.000494      0.000106
      6.14888      4.54234      8.24322         0.001199     -0.001134     -0.001153
      6.47121      2.86816      2.68378        -0.001576      0.000035      0.000316
      5.94439      4.32661      0.63644        -0.000327      0.000451     -0.000259
      6.69615      4.61548      4.93797        -0.000100      0.000066      0.000304
      4.38359      2.95143      4.46565        -0.000052      0.000674      0.001135
      8.14987      7.63936      0.70553         0.000424     -0.000911     -0.000629
     11.74839      8.45935     10.73164         0.000260     -0.000074     -0.000944
      6.26350      2.61962     10.15006         0.000776      0.001341     -0.000439
     11.20671      7.98771      6.16070         0.000277      0.000651     -0.000166
      4.09965      6.44515      8.35057        -0.000815      0.000739     -0.000630
      2.35351      2.53377      2.71589         0.001645      0.001581      0.000629
      6.03826      8.57033      8.40229         0.000571     -0.000778      0.001793
      5.71933      5.49094      2.85453        -0.000108     -0.000317      0.000088
      2.07491      0.64510      0.84722        -0.000543     -0.000276     -0.000403
      6.32273      6.69757      6.61153         0.000278      0.000367     -0.000433
      4.44292      5.68156      5.28438         0.000255      0.000655      0.001217
      4.49521      2.29731      1.10586         0.000392     -0.001139     -0.001643
      2.34010      2.54180      8.61603         0.001410     -0.001282      0.000025
      9.93986      6.49971      8.68730        -0.001074     -0.001343      0.001353
      6.32029      2.57104      0.85151        -0.000379     -0.000467      0.000021
      6.18204      2.58630      8.42155        -0.000246     -0.000446     -0.002093
      6.10022      6.49017      8.49549        -0.001120     -0.001092     -0.000062
      2.47074      2.73481      4.74167        -0.000088      0.000853      0.001842
      6.30466      2.73376      4.65285         0.001333      0.000117      0.000647
     10.34913      6.79947      4.90606         0.000483      0.000472      0.000857
      6.35613      6.46554      1.05268         0.000013     -0.000289     -0.000926
      2.50019      2.56307      0.74563        -0.000170      0.000302     -0.000383
      6.16381      6.63371      4.57048        -0.000678      0.000225      0.001375
      9.86154      6.57058      0.82494         0.000410      0.000764      0.000139
 -----------------------------------------------------------------------------------
    total drift:                               -0.002145      0.000960     -0.021642
```

Strain 2 reversed is ε₂ = −1%.

```
point 1
DAV:  30    -0.518083358955E+03   -0.16263E-05   -0.83888E-06 10928   0.415E-02
   1 F= -.51808336E+03 E0= -.51808336E+03  d E =-.547551E-16  mag=    21.0000
  in kB      -2.61832    24.05799    -3.75107     0.18591    -0.28660     0.38488
  largest force 278.7 meV/Å
point 2
DAV:  15    -0.518103967331E+03   -0.23758E-05   -0.44156E-06 10280   0.287E-02
   1 F= -.51810397E+03 E0= -.51810397E+03  d E =-.302296E-71  mag=    21.0000
  in kB      -5.89671    12.57059    -7.67949     0.23434     0.22711    -0.10134
  largest force 51.7 meV/Å
point 3
DAV:  15    -0.518103950552E+03   -0.46759E-06   -0.57048E-06 10344   0.249E-02
   1 F= -.51810395E+03 E0= -.51810395E+03  d E =-.842003E-52  mag=    21.0000
  in kB      -6.00377    13.25998    -7.20852     0.16151     0.26058    -0.31657
  largest force 29.2 meV/Å
point 4
DAV:  13    -0.518105547320E+03    0.26137E-06   -0.10118E-05 12096   0.346E-02
   1 F= -.51810555E+03 E0= -.51810555E+03  d E =-.927713E-36  mag=    21.0000
  in kB      -5.43962    13.95227    -6.71118     0.21724     0.27093    -0.10778
  largest force 17.6 meV/Å
point 5
DAV:  36    -0.518105540397E+03    0.61543E-06   -0.82036E-06 10548   0.284E-02
   1 F= -.51810554E+03 E0= -.51810554E+03  d E =-.131494E-60  mag=    21.0000
  in kB      -5.26713    14.12207    -6.54211     0.21724     0.26947    -0.10906
  largest force 18.5 meV/Å
point 6
DAV:  14    -0.518105618881E+03   -0.70989E-06   -0.18728E-06  8200   0.165E-02
   1 F= -.51810562E+03 E0= -.51810562E+03  d E =-.155358E-20  mag=    21.0000
  in kB      -5.61743    13.70728    -6.99733     0.18731     0.23762    -0.13945
  largest force 20.5 meV/Å
point 7
DAV:  14    -0.518105560811E+03    0.18034E-06   -0.20037E-06  7632   0.165E-02
   1 F= -.51810556E+03 E0= -.51810556E+03  d E =-.265680E-27  mag=    21.0000
  in kB      -5.52101    13.69577    -7.03101     0.22640     0.27201    -0.11440
  largest force 22.3 meV/Å
point 8
DAV:  14    -0.518105565738E+03   -0.51851E-06   -0.19023E-06  7672   0.162E-02
   1 F= -.51810557E+03 E0= -.51810557E+03  d E =-.317609E-22  mag=    21.0000
  in kB      -5.54681    13.92603    -6.70825     0.20215     0.24872    -0.12215
  largest force 31.0 meV/Å
point 9
DAV:  14    -0.518105606733E+03   -0.35112E-06   -0.18831E-06  7928   0.175E-02
   1 F= -.51810561E+03 E0= -.51810561E+03  d E =-.782273E-20  mag=    21.0000
  in kB      -5.64947    13.69684    -6.92209     0.20303     0.26653    -0.15964
  largest force 10.7 meV/Å
point 10
DAV:  31    -0.518105595103E+03   -0.18016E-05   -0.82546E-06 11016   0.382E-02
   1 F= -.51810560E+03 E0= -.51810560E+03  d E =-.362621E-28  mag=    21.0000
  in kB      -5.55648    13.79602    -6.81780     0.20102     0.26481    -0.16238
  largest force 6.1 meV/Å
point 11
DAV:  14    -0.518105638883E+03    0.22852E-06   -0.24115E-06  8160   0.192E-02
   1 F= -.51810564E+03 E0= -.51810564E+03  d E =-.747195E-24  mag=    21.0000
  in kB      -5.62967    13.73967    -6.95580     0.21508     0.25952    -0.11950
  largest force 14.4 meV/Å
point 12
DAV:  14    -0.518105609033E+03   -0.16981E-06   -0.18921E-06  8008   0.173E-02
   1 F= -.51810561E+03 E0= -.51810561E+03  d E =-.109054E-18  mag=    21.0000
  in kB      -5.68059    13.75919    -7.01885     0.20206     0.25397    -0.14563
  largest force 12.4 meV/Å
point 13
DAV:  14    -0.518105565798E+03   -0.76510E-06   -0.14147E-06  7752   0.151E-02
   1 F= -.51810557E+03 E0= -.51810557E+03  d E =-.167044E-17  mag=    21.0000
  in kB      -5.65213    13.63240    -6.82908     0.18316     0.25023    -0.17088
  largest force 13.2 meV/Å
point 14
DAV:  14    -0.518105591884E+03    0.70177E-07   -0.15584E-06  7776   0.157E-02
   1 F= -.51810559E+03 E0= -.51810559E+03  d E =-.205658E-16  mag=    21.0000
  in kB      -5.63364    13.72688    -6.80636     0.22660     0.30861    -0.12711
  largest force 11.8 meV/Å
point 15
DAV:  14    -0.518105576999E+03   -0.20699E-06   -0.17362E-06  8080   0.182E-02
   1 F= -.51810558E+03 E0= -.51810558E+03  d E =-.135511E-15  mag=    21.0000
  in kB      -5.72970    13.80482    -6.94155     0.18620     0.22798    -0.13664
  largest force 9.6 meV/Å
point 16
DAV:  14    -0.518105619356E+03   -0.12715E-06   -0.19471E-06  8024   0.167E-02
   1 F= -.51810562E+03 E0= -.51810562E+03  d E =-.997681E-16  mag=    21.0000
  in kB      -5.63837    13.64921    -6.90128     0.19934     0.27130    -0.14489
  largest force 10.7 meV/Å
point 17
DAV:  14    -0.518105625025E+03   -0.25599E-06   -0.15254E-06  7704   0.158E-02
   1 F= -.51810563E+03 E0= -.51810563E+03  d E =-.239398E-15  mag=    21.0000
  in kB      -5.74334    13.70648    -6.84802     0.19710     0.24059    -0.14631
  largest force 13.9 meV/Å
point 18
DAV:  14    -0.518105528438E+03    0.15601E-06   -0.17534E-06  8136   0.171E-02
   1 F= -.51810553E+03 E0= -.51810553E+03  d E =-.259894E-15  mag=    21.0000
  in kB      -5.68029    13.82327    -6.92616     0.20154     0.27912    -0.12791
  largest force 12.1 meV/Å
point 19
DAV:  14    -0.518105629989E+03   -0.14581E-06   -0.14853E-06  7528   0.159E-02
   1 F= -.51810563E+03 E0= -.51810563E+03  d E =-.459482E-15  mag=    21.0000
  in kB      -5.70148    13.67072    -6.88609     0.19584     0.24386    -0.13319
  largest force 4.0 meV/Å
point 20
DAV:  32    -0.518105628348E+03    0.24779E-05   -0.10901E-05 11592   0.391E-02
   1 F= -.51810563E+03 E0= -.51810563E+03  d E =-.152054E-62  mag=    21.0000
  in kB      -5.48487    13.87898    -6.66196     0.19342     0.24368    -0.12908
  largest force 7.3 meV/Å
point 21
DAV:  14    -0.518105616952E+03    0.27198E-06   -0.17687E-06  8160   0.162E-02
   1 F= -.51810562E+03 E0= -.51810562E+03  d E =-.209377E-25  mag=    21.0000
  in kB      -5.58794    13.84086    -6.95983     0.21405     0.26469    -0.13246
  largest force 11.2 meV/Å
point 22
DAV:  14    -0.518105630035E+03   -0.79855E-06   -0.18097E-06  7528   0.166E-02
   1 F= -.51810563E+03 E0= -.51810563E+03  d E =-.664488E-29  mag=    21.0000
  in kB      -5.70555    13.66715    -6.88902     0.19523     0.24360    -0.13078
  largest force 10.7 meV/Å
point 23
DAV:  14    -0.518105631255E+03   -0.32996E-07   -0.27100E-07  7152   0.675E-03
   1 F= -.51810563E+03 E0= -.51810563E+03  d E =-.135104E-20  mag=    21.0000
  in kB      -5.71178    13.66016    -6.89626     0.19532     0.24357    -0.12971
  largest force 6.5 meV/Å
```

The last point's cell, positions and forces are:

```
  volume of cell :      697.28
      direct lattice vectors                 reciprocal lattice vectors
     7.663986500  0.007918900  0.003915000     0.130549696 -0.062355649 -0.009532780
     3.690093800  7.725694400 -0.000006300    -0.000122887  0.129496881 -0.021371870
     1.789996600  1.946284700 11.782676500    -0.000043377  0.000020788  0.084873516

 POSITION                                       TOTAL-FORCE (eV/Angst)
 -----------------------------------------------------------------------------------
      7.99370      4.20931     10.95129         0.001266      0.001055      0.000601
      6.02238      6.33666     10.23914         0.000559     -0.001694      0.000186
      2.53749      2.85753      6.64320        -0.000376     -0.002270     -0.000211
      8.18152      2.49817      8.20252         0.004165      0.000537      0.000076
      9.95761      6.42873      2.78358        -0.000118     -0.000016     -0.000780
      9.93729      4.40956      8.73911         0.002781      0.000191     -0.001146
      8.22163      2.43104      4.74095        -0.000291      0.000015     -0.002238
      2.83216      4.42781      0.95322        -0.000660     -0.000892      0.000726
      9.74556      5.95011      6.76933         0.001768     -0.000318     -0.000544
      5.99092      2.39912      6.51155        -0.000419     -0.000478     -0.000069
      4.23705      6.40821      0.94728        -0.001142     -0.000491     -0.000807
      8.12983      8.28072     10.93569        -0.000906     -0.000089      0.000856
      2.25542      2.41578     10.35627        -0.001525      0.000754      0.001085
      6.41345      8.51510      5.03273         0.000093     -0.000413     -0.001159
      8.09162      6.34089      8.63816         0.000595     -0.000576     -0.002122
      4.45082      7.38853      3.80873        -0.000715     -0.000121     -0.000130
      9.86569      8.19928      8.44406        -0.000326      0.000692      0.000366
      6.93639      7.36210      2.84676         0.000747     -0.001410      0.000709
      6.71960      0.75324      1.17394        -0.000438      0.001862     -0.002086
      6.01178      0.82906      4.24024        -0.001813     -0.000576     -0.000282
      8.20881      6.58013      4.84855        -0.000034     -0.003476      0.001627
      8.14260      2.79485      0.73172        -0.003327     -0.000130      0.005525
      4.32425      4.38696     10.66103        -0.000441     -0.000250      0.000758
     10.02750      6.34093     10.44219        -0.000354      0.000155      0.000681
      9.91422      4.57372      4.51755        -0.000895      0.000240      0.000511
      4.16646      2.45235      8.50507         0.002958      0.003130      0.002177
      8.17045      5.27619      1.31835        -0.000673     -0.000411      0.000761
      6.14109      4.43605      8.22332        -0.000604      0.000987     -0.002384
      6.52452      2.84817      2.67750        -0.001587     -0.001805     -0.002221
      5.93223      4.25335      0.60334        -0.000423     -0.002096      0.001548
      6.73159      4.53593      4.95481        -0.000970      0.000126      0.000347
      4.38328      2.91073      4.42343        -0.000638      0.002221     -0.000768
      8.15117      7.51072      0.69794        -0.001100     -0.001150     -0.000974
     11.74858      8.29074     10.73263         0.000620     -0.000988     -0.000183
      6.26955      2.55791     10.12794         0.001640      0.001233     -0.000200
     11.20078      7.86905      6.15968        -0.000838      0.000379     -0.001257
      4.08722      6.31118      8.35531        -0.000060      0.004401      0.000316
      2.32600      2.48211      2.71938         0.000482     -0.000733     -0.000583
      6.01266      8.36554      8.39027         0.002611      0.000519      0.002587
      5.71663      5.36298      2.86150        -0.000953     -0.000217     -0.000083
      2.03556      0.61819      0.85963        -0.000369     -0.000432      0.001670
      6.31898      6.54898      6.61621        -0.002273      0.003244     -0.000360
      4.44445      5.55051      5.28513        -0.000948      0.001019      0.000002
      4.50442      2.26188      1.15821         0.002705     -0.002133     -0.003000
      2.32649      2.48129      8.61832         0.003159     -0.000978      0.000781
      9.93514      6.36999      8.69718         0.000689      0.001136     -0.000444
      6.32965      2.51773      0.85995        -0.000006     -0.000229     -0.000908
      6.17053      2.51256      8.40069         0.001913     -0.000229     -0.000219
      6.09590      6.35194      8.49679         0.000055      0.000779     -0.000612
      2.47221      2.68688      4.74637        -0.000488      0.000345     -0.000114
      6.30448      2.68460      4.64353        -0.000959     -0.000516      0.001028
     10.35214      6.66879      4.90761        -0.000459      0.000019      0.000185
      6.36239      6.32992      1.05194        -0.000592      0.001033      0.000227
      2.51181      2.50580      0.75140        -0.000713     -0.000147     -0.000481
      6.16870      6.50487      4.57113         0.000134      0.000370      0.001669
      9.86743      6.44628      0.82663        -0.000510     -0.001175     -0.000644
 -----------------------------------------------------------------------------------
    total drift:                               -0.005821      0.010360     -0.009678
```

Strain 3 is ε₃ = 1%.

```
point 1
DAV:  31    -0.518072610931E+03    0.24562E-05   -0.45407E-06  9216   0.269E-02
   1 F= -.51807261E+03 E0= -.51807261E+03  d E =-.595363E-32  mag=    21.0000
  in kB     -11.74654   -12.20171   -45.25343    -0.44435    -0.27122    -0.09829
  largest force 509.2 meV/Å
point 2
DAV:  15    -0.518138423357E+03    0.12083E-05   -0.17505E-05 15048   0.368E-02
   1 F= -.51813842E+03 E0= -.51813842E+03  d E =-.142135E-28  mag=    21.0000
  in kB      -9.28490    -8.88343   -14.75190     0.15437     0.25350    -0.04381
  largest force 131.6 meV/Å
point 3
DAV:  15    -0.518137779773E+03    0.10850E-05   -0.91006E-06 10904   0.359E-02
   1 F= -.51813778E+03 E0= -.51813778E+03  d E =-.430794E-16  mag=    21.0000
  in kB      -9.82116    -9.41869   -13.28350     0.05421     0.52375    -0.05492
  largest force 163.1 meV/Å
point 4
DAV:  15    -0.518140323916E+03   -0.12744E-05   -0.64016E-06 10056   0.311E-02
   1 F= -.51814032E+03 E0= -.51814032E+03  d E =-.927650E-11  mag=    21.0000
  in kB      -9.53936    -9.28560   -14.93192     0.06989     0.33277    -0.03683
  largest force 8.7 meV/Å
point 5
DAV:  14    -0.518140707432E+03   -0.60528E-06   -0.26479E-06  8080   0.180E-02
   1 F= -.51814071E+03 E0= -.51814071E+03  d E =-.119927E-79  mag=    21.0000
  in kB      -9.77438    -9.22560   -14.63170     0.05250     0.39764    -0.10517
  largest force 10.8 meV/Å
point 6
DAV:  14    -0.518140691648E+03   -0.15858E-06   -0.13031E-06  7400   0.147E-02
   1 F= -.51814069E+03 E0= -.51814069E+03  d E =-.106383E-72  mag=    21.0000
  in kB      -9.75654    -9.26493   -14.50160     0.04751     0.38732    -0.07293
  largest force 6.8 meV/Å
point 7
DAV:  14    -0.518140742372E+03   -0.11220E-06   -0.13819E-06  6984   0.141E-02
   1 F= -.51814074E+03 E0= -.51814074E+03  d E =-.711719E-72  mag=    21.0000
  in kB      -9.81023    -9.24366   -14.45954     0.05592     0.39350    -0.08324
  largest force 11.1 meV/Å
point 8
DAV:  14    -0.518140759559E+03   -0.55166E-06   -0.19894E-06  7472   0.155E-02
   1 F= -.51814076E+03 E0= -.51814076E+03  d E =-.946780E-71  mag=    21.0000
  in kB      -9.93948    -9.27666   -14.41672     0.05526     0.39378    -0.09369
  largest force 10.2 meV/Å
point 9
DAV:  14    -0.518140690590E+03   -0.56163E-07   -0.20962E-06  7560   0.184E-02
   1 F= -.51814069E+03 E0= -.51814069E+03  d E =-.813487E-71  mag=    21.0000
  in kB      -9.77235    -9.22777   -14.47915     0.03495     0.39461    -0.08855
  largest force 12.3 meV/Å
point 10
DAV:  14    -0.518140771465E+03   -0.18837E-06   -0.18655E-06  7424   0.166E-02
   1 F= -.51814077E+03 E0= -.51814077E+03  d E =-.173975E-70  mag=    21.0000
  in kB      -9.93944    -9.31050   -14.36047     0.05984     0.41253    -0.07073
  largest force 11.2 meV/Å
point 11
DAV:  32    -0.518140690572E+03    0.51896E-06   -0.38054E-06  9136   0.237E-02
   1 F= -.51814069E+03 E0= -.51814069E+03  d E =-.507675E-23  mag=    21.0000
  in kB      -9.73867    -9.24219   -14.48073     0.04727     0.38873    -0.06935
  largest force 3.9 meV/Å
point 12
DAV:  14    -0.518140832592E+03   -0.19407E-06   -0.25027E-06  8432   0.167E-02
   1 F= -.51814083E+03 E0= -.51814083E+03  d E =-.223543E-19  mag=    21.0000
  in kB     -10.07009    -9.27806   -14.55905     0.05381     0.42247    -0.11562
  largest force 15.2 meV/Å
point 13
DAV:  14    -0.518140784023E+03   -0.12269E-06   -0.15903E-06  7608   0.160E-02
   1 F= -.51814078E+03 E0= -.51814078E+03  d E =-.524884E-13  mag=    21.0000
  in kB      -9.91778    -9.27750   -14.40152     0.04990     0.39493    -0.09059
  largest force 9.0 meV/Å
point 14
DAV:  14    -0.518140826916E+03   -0.33712E-06   -0.14467E-06  7176   0.141E-02
   1 F= -.51814083E+03 E0= -.51814083E+03  d E =-.260788E-92  mag=    21.0000
  in kB      -9.97416    -9.27883   -14.36232     0.05089     0.42393    -0.08814
  largest force 11.5 meV/Å
point 15
DAV:  14    -0.518140820657E+03   -0.63940E-06   -0.16677E-06  7432   0.148E-02
   1 F= -.51814082E+03 E0= -.51814082E+03  d E =-.191535E-86  mag=    21.0000
  in kB     -10.14009    -9.29314   -14.35508     0.06265     0.42372    -0.10846
  largest force 15.1 meV/Å
point 16
DAV:  14    -0.518140750057E+03   -0.46486E-07   -0.13659E-06  7312   0.164E-02
   1 F= -.51814075E+03 E0= -.51814075E+03  d E =-.915445E-84  mag=    21.0000
  in kB      -9.91613    -9.26349   -14.44366     0.05575     0.38896    -0.08098
  largest force 4.9 meV/Å
point 17
DAV:  14    -0.518140751068E+03   -0.21391E-07   -0.22077E-07  6720   0.656E-03
   1 F= -.51814075E+03 E0= -.51814075E+03  d E =-.330458E-81  mag=    21.0000
  in kB      -9.92026    -9.26772   -14.44733     0.05566     0.38866    -0.08138
  largest force 3.6 meV/Å
```

The last point's cell, positions and forces are:

```
  volume of cell :      711.36
      direct lattice vectors                 reciprocal lattice vectors
     7.663986500  0.007998900  0.003954100     0.130549696 -0.061732092 -0.009438397
     3.690093800  7.803731700 -0.000006400    -0.000122887  0.128201913 -0.021160267
     1.789996600  1.965944100 11.900503300    -0.000043377  0.000020580  0.084033184

 POSITION                                       TOTAL-FORCE (eV/Angst)
 -----------------------------------------------------------------------------------
      7.97169      4.25696     11.10932         0.001230      0.001448     -0.000312
      6.02675      6.40942     10.28638         0.001390      0.000876      0.001362
      2.53989      2.86053      6.69776         0.002496     -0.000930      0.000048
      8.18909      2.51680      8.27710         0.000017      0.002052     -0.002423
      9.94223      6.49872      2.82045        -0.000240      0.000290      0.001254
      9.95129      4.45161      8.78195         0.001509      0.000491      0.000043
      8.22116      2.46055      4.79060        -0.000091     -0.000385      0.000381
      2.81645      4.47086      0.97446        -0.000494     -0.000168      0.001970
      9.75067      6.01796      6.81913         0.000224      0.001369      0.000421
      6.01705      2.43194      6.57500        -0.001007      0.000197     -0.001282
      4.22743      6.48212      0.98575         0.000081      0.000060      0.000444
      8.11797      8.35072     11.08673         0.000053      0.000482      0.000170
      2.25791      2.45563     10.41855        -0.002888     -0.000352     -0.000253
      6.40310      8.59897      5.05231        -0.000653      0.000081     -0.000837
      8.09564      6.40712      8.68693         0.001281      0.000041     -0.000340
      4.44389      7.44900      3.84677        -0.000233     -0.000157     -0.001207
      9.87716      8.26754      8.51624         0.000277      0.000241     -0.000279
      6.93754      7.42444      2.88009        -0.000544      0.000367     -0.000618
      6.70328      0.76948      1.19693         0.000878     -0.000192      0.000441
      6.01517      0.83693      4.31168        -0.000351     -0.000128      0.000371
      8.20452      6.63341      4.88801        -0.000044     -0.000023     -0.000267
      8.13101      2.83166      0.76069         0.000512     -0.000073     -0.000224
      4.34347      4.43509     10.82351         0.000001     -0.000002      0.000859
     10.02792      6.38721     10.49615        -0.001987     -0.001487      0.000532
      9.92478      4.61086      4.57658        -0.000526      0.000288     -0.000095
      4.18459      2.49510      8.57421        -0.000293     -0.001806      0.001278
      8.16175      5.34236      1.33020        -0.000482     -0.000469      0.000485
      6.15270      4.48580      8.29515        -0.001349     -0.000011      0.000275
      6.51155      2.86258      2.72404         0.001018     -0.000177     -0.000531
      5.92643      4.28958      0.65271         0.000362     -0.000143      0.000646
      6.71250      4.57661      4.98503        -0.000345     -0.000427      0.000490
      4.38304      2.92958      4.48696         0.000552     -0.000564     -0.000116
      8.14335      7.58186      0.71102        -0.000678     -0.000481     -0.000217
     11.75301      8.37001     10.88690         0.000235     -0.001819      0.001340
      6.28473      2.57169     10.19623         0.001583     -0.001141     -0.000786
     11.20440      7.92844      6.20334         0.000635      0.001042     -0.000767
      4.09717      6.38030      8.41338         0.001173      0.000031      0.001072
      2.31947      2.51894      2.76308        -0.000950     -0.001730      0.000073
      6.03945      8.46740      8.45774        -0.001562      0.000222     -0.000985
      5.71820      5.42917      2.89326         0.000543     -0.000104     -0.000492
      2.04231      0.63368      0.89414        -0.000224     -0.000035     -0.000250
      6.31519      6.62290      6.65828        -0.001013     -0.000964     -0.000214
      4.44390      5.61516      5.32376        -0.000047     -0.000088     -0.000149
      4.49298      2.28096      1.20019        -0.000484      0.000436      0.002007
      2.33977      2.51055      8.68162        -0.001850      0.002874     -0.001083
      9.94135      6.43316      8.75260         0.001542      0.000894      0.000291
      6.31572      2.54494      0.89959         0.001473      0.000481      0.002215
      6.18447      2.54423      8.46863         0.000237      0.000311     -0.000621
      6.10257      6.42036      8.54635        -0.000286     -0.000045     -0.000617
      2.47177      2.71135      4.79916         0.000935     -0.000289     -0.002554
      6.30489      2.70791      4.69663        -0.000980     -0.000625     -0.000060
     10.35019      6.73269      4.95255        -0.000477      0.000359     -0.000343
      6.35289      6.40053      1.08232        -0.000545     -0.000370     -0.000257
      2.49852      2.53678      0.79551        -0.000165     -0.000660     -0.000581
      6.16693      6.56888      4.60945         0.000357      0.000107     -0.000534
      9.85891      6.51493      0.86090         0.000193      0.000803      0.000823
 -----------------------------------------------------------------------------------
    total drift:                               -0.005065      0.011328     -0.007216
```

Strain 3 reversed is ε₃ = −1%.

```
point 1
DAV:  30    -0.518064621218E+03   -0.27045E-05   -0.24510E-06  9128   0.253E-02
   1 F= -.51806462E+03 E0= -.51806462E+03  d E =-.206522E-62  mag=    21.0000
  in kB      -4.10860    -3.72366    32.34921     0.51662     0.25512     0.11733
  largest force 562.8 meV/Å
point 2
DAV:  14    -0.518132951028E+03    0.69195E-06   -0.25502E-05 17040   0.506E-02
   1 F= -.51813295E+03 E0= -.51813295E+03  d E =-.677874E-35  mag=    21.0000
  in kB      -7.04036    -7.47569     1.40752    -0.22949    -0.44304     0.04141
  largest force 69.2 meV/Å
point 3
DAV:  15    -0.518126470113E+03   -0.11017E-05   -0.17633E-05 15144   0.381E-02
   1 F= -.51812647E+03 E0= -.51812647E+03  d E =-.573627E-21  mag=    21.0000
  in kB      -6.65400    -7.37176    -1.46153     0.07121    -0.46580     0.20319
  largest force 88.6 meV/Å
point 4
DAV:  14    -0.518135127025E+03    0.17250E-05   -0.26600E-05 17184   0.479E-02
   1 F= -.51813513E+03 E0= -.51813513E+03  d E =-.829632E-16  mag=    21.0000
  in kB      -6.51115    -6.90003     0.06627    -0.11650    -0.51946     0.11325
  largest force 34.6 meV/Å
point 5
DAV:  14    -0.518134514467E+03    0.61562E-06   -0.60651E-06  9912   0.259E-02
   1 F= -.51813451E+03 E0= -.51813451E+03  d E =-.107432E-12  mag=    21.0000
  in kB      -6.03614    -6.61292    -0.54441    -0.18722    -0.70091     0.06827
  largest force 31.8 meV/Å
point 6
DAV:  14    -0.518135209791E+03   -0.40670E-06   -0.44036E-06  9328   0.230E-02
   1 F= -.51813521E+03 E0= -.51813521E+03  d E =-.113587E-27  mag=    21.0000
  in kB      -6.34596    -6.95912     0.13448    -0.15464    -0.51928     0.11810
  largest force 22.0 meV/Å
point 7
DAV:  14    -0.518135338558E+03    0.12390E-06   -0.18062E-06  7848   0.164E-02
   1 F= -.51813534E+03 E0= -.51813534E+03  d E =-.117105E-25  mag=    21.0000
  in kB      -6.17012    -6.96415    -0.07873    -0.16132    -0.58518     0.10651
  largest force 26.1 meV/Å
point 8
DAV:  14    -0.518135431818E+03   -0.57771E-08   -0.17907E-06  7560   0.178E-02
   1 F= -.51813543E+03 E0= -.51813543E+03  d E =-.148403E-24  mag=    21.0000
  in kB      -5.98595    -6.87752    -0.26289    -0.16557    -0.60984     0.10421
  largest force 25.2 meV/Å
point 9
DAV:  27    -0.518135442246E+03   -0.23877E-05   -0.67298E-06 10784   0.440E-02
   1 F= -.51813544E+03 E0= -.51813544E+03  d E =-.655572E-71  mag=    21.0000
  in kB      -5.92015    -6.79414    -0.18095    -0.16776    -0.60973     0.10068
  largest force 22.8 meV/Å
point 10
DAV:  14    -0.518135328683E+03   -0.18411E-06   -0.32952E-06  8976   0.206E-02
   1 F= -.51813533E+03 E0= -.51813533E+03  d E =-.145438E-30  mag=    21.0000
  in kB      -5.92017    -6.99201    -0.28113    -0.08990    -0.58954     0.17344
  largest force 25.4 meV/Å
point 11
DAV:  14    -0.518135504472E+03   -0.64688E-06   -0.29987E-06  8192   0.210E-02
   1 F= -.51813550E+03 E0= -.51813550E+03  d E =-.120055E-20  mag=    21.0000
  in kB      -5.95094    -6.87497    -0.32277    -0.14427    -0.59952     0.13328
  largest force 16.9 meV/Å
point 12
DAV:  14    -0.518135452225E+03    0.16655E-06   -0.22672E-06  8200   0.188E-02
   1 F= -.51813545E+03 E0= -.51813545E+03  d E =-.467783E-15  mag=    21.0000
  in kB      -5.82297    -6.85821    -0.08428    -0.14708    -0.61389     0.14569
  largest force 34.1 meV/Å
point 13
DAV:  14    -0.518135519674E+03    0.43721E-07   -0.17794E-06  7800   0.172E-02
   1 F= -.51813552E+03 E0= -.51813552E+03  d E =-.259604E-30  mag=    21.0000
  in kB      -5.83778    -6.88931    -0.11124    -0.10262    -0.57885     0.15174
  largest force 7.5 meV/Å
point 14
DAV:  14    -0.518135559886E+03   -0.44620E-06   -0.18723E-06  7312   0.174E-02
   1 F= -.51813556E+03 E0= -.51813556E+03  d E =-.489229E-27  mag=    21.0000
  in kB      -5.87438    -6.90898    -0.16680    -0.13397    -0.59559     0.16374
  largest force 16.8 meV/Å
point 15
DAV:  14    -0.518135549975E+03    0.99433E-07   -0.18207E-06  7464   0.167E-02
   1 F= -.51813555E+03 E0= -.51813555E+03  d E =-.510691E-25  mag=    21.0000
  in kB      -5.78362    -6.89158    -0.16338    -0.13683    -0.59413     0.15448
  largest force 11.7 meV/Å
point 16
DAV:  14    -0.518135444384E+03   -0.74346E-07   -0.18159E-06  7896   0.181E-02
   1 F= -.51813544E+03 E0= -.51813544E+03  d E =-.105679E-23  mag=    21.0000
  in kB      -5.94910    -6.86942    -0.11605    -0.08611    -0.59611     0.13555
  largest force 19.0 meV/Å
point 17
DAV:  14    -0.518135566623E+03   -0.18647E-06   -0.15478E-06  7712   0.169E-02
   1 F= -.51813557E+03 E0= -.51813557E+03  d E =-.927619E-23  mag=    21.0000
  in kB      -5.83451    -6.90084    -0.22621    -0.12149    -0.60996     0.15844
  largest force 9.5 meV/Å
point 18
DAV:  14    -0.518135545239E+03   -0.42867E-06   -0.18029E-06  7832   0.162E-02
   1 F= -.51813555E+03 E0= -.51813555E+03  d E =-.392891E-22  mag=    21.0000
  in kB      -5.83512    -6.90437    -0.15672    -0.12859    -0.57915     0.15300
  largest force 12.3 meV/Å
point 19
DAV:  14    -0.518135571795E+03   -0.90389E-07   -0.14862E-06  7984   0.152E-02
   1 F= -.51813557E+03 E0= -.51813557E+03  d E =-.120560E-21  mag=    21.0000
  in kB      -5.83822    -6.86664    -0.18125    -0.13256    -0.62361     0.13879
  largest force 11.2 meV/Å
point 20
DAV:  35    -0.518135496266E+03    0.27905E-05   -0.20375E-05 15136   0.594E-02
   1 F= -.51813550E+03 E0= -.51813550E+03  d E =-.219027E-16  mag=    20.9999
  in kB      -5.42152    -6.48445     0.29746    -0.10321    -0.57970     0.14698
  largest force 7.5 meV/Å
point 21
DAV:  14    -0.518135522080E+03    0.29358E-07   -0.21817E-07  8160   0.626E-03
   1 F= -.51813552E+03 E0= -.51813552E+03  d E =-.422779E-14  mag=    21.0000
  in kB      -5.84831    -6.89895    -0.12208    -0.10325    -0.58064     0.14819
  largest force 5.7 meV/Å
point 22
DAV:  14    -0.518135521844E+03   -0.19354E-07   -0.49449E-08  7200   0.294E-03
   1 F= -.51813552E+03 E0= -.51813552E+03  d E =-.828900E-61  mag=    21.0000
  in kB      -5.84733    -6.89870    -0.12155    -0.10346    -0.58089     0.14801
  largest force 5.7 meV/Å
```

The last point's cell, positions and forces are:

```
  volume of cell :      697.28
      direct lattice vectors                 reciprocal lattice vectors
     7.663986500  0.007998900  0.003875900     0.130549696 -0.061732092 -0.009629071
     3.690093800  7.803731700 -0.000006200    -0.000122887  0.128201913 -0.021587747
     1.789996600  1.965944100 11.664849700    -0.000043378  0.000020580  0.085730825

 POSITION                                       TOTAL-FORCE (eV/Angst)
 -----------------------------------------------------------------------------------
      8.03912      4.29481     10.77723         0.000491     -0.001144      0.001180
      6.00799      6.40267     10.18724        -0.000875     -0.001034     -0.000781
      2.51421      2.87616      6.58442        -0.001948     -0.002665      0.000289
      8.17467      2.51941      8.17161         0.001771     -0.001325      0.000986
      9.95661      6.50510      2.74453        -0.000740      0.001123      0.000216
      9.93992      4.45374      8.65348        -0.001101     -0.000613     -0.000927
      8.22025      2.45960      4.66534        -0.000112      0.000693      0.001093
      2.81579      4.46436      0.92135         0.000735     -0.000631      0.001228
      9.73312      6.01430      6.71174        -0.000286      0.000816      0.001034
      6.02137      2.42096      6.47051        -0.000736     -0.000271      0.000089
      4.23394      6.47552      0.91550         0.000158      0.000019     -0.000874
      8.13246      8.35248     10.79082         0.000042     -0.000903     -0.000985
      2.26976      2.45512     10.28980         0.000372      0.001405     -0.000398
      6.39842      8.60128      4.97749         0.000658      0.000353      0.001216
      8.08842      6.40310      8.59123         0.001098     -0.000672      0.000089
      4.44478      7.44901      3.76297         0.000398      0.000639      0.000607
      9.86179      8.27046      8.39562        -0.000728     -0.001588      0.000590
      6.92238      7.42908      2.81405        -0.000794      0.000167     -0.000080
      6.70504      0.76520      1.10152         0.000816      0.003366     -0.000293
      6.00969      0.83605      4.22210         0.000146      0.001030      0.002255
      8.20421      6.63106      4.79326         0.000219     -0.000446      0.001708
      8.14786      2.81572      0.75412        -0.005052      0.000002     -0.002705
      4.29515      4.44205     10.49516        -0.000739      0.001201     -0.000801
     10.04473      6.39387     10.37293         0.001220      0.000664     -0.000796
      9.92932      4.61212      4.47037         0.000821     -0.000008      0.001027
      4.17585      2.48213      8.42607        -0.000464      0.002284     -0.001702
      8.16788      5.33272      1.29621        -0.000519     -0.000679     -0.000402
      6.14603      4.49258      8.16913         0.000236     -0.001057     -0.002100
      6.47510      2.85155      2.63793         0.001074      0.001242     -0.002360
      5.94917      4.28957      0.59075         0.000801     -0.003956     -0.003021
      6.71353      4.57453      4.90818        -0.000480     -0.000773      0.002173
      4.38369      2.93523      4.40640         0.000204      0.000408      0.001918
      8.15487      7.56419      0.69528         0.000229      0.000454     -0.001658
     11.74503      8.38355     10.57714         0.001099     -0.000294     -0.001653
      6.25290      2.61088     10.08196        -0.001009      0.000675     -0.000497
     11.20131      7.93127      6.11292        -0.000238     -0.000169      0.000647
      4.09133      6.38155      8.28547        -0.001578      0.000786     -0.000250
      2.36478      2.49842      2.67352        -0.001040     -0.003411     -0.000338
      6.02386      8.46791      8.33865         0.001205     -0.000392      0.001311
      5.71417      5.42197      2.82496         0.000203      0.000552      0.000104
      2.06832      0.62757      0.81775         0.000690      0.000813     -0.002696
      6.33013      6.62550      6.56982         0.000753      0.004988      0.001100
      4.44329      5.61920      5.24983         0.000297      0.000484      0.001251
      4.50402      2.27469      1.05963         0.004638     -0.000198      0.000892
      2.33106      2.51375      8.55094        -0.000544     -0.002763      0.000618
      9.93527      6.43883      8.62783         0.000772     -0.001495     -0.000036
      6.33101      2.54151      0.81283         0.001013      0.000485      0.001808
      6.17276      2.55259      8.35413        -0.002182      0.000961     -0.002153
      6.09503      6.42245      8.44540        -0.000702      0.001748     -0.001927
      2.47097      2.71056      4.68833         0.000735     -0.000039      0.000592
      6.30387      2.70934      4.60057        -0.000363      0.001013      0.002940
     10.35014      6.73559      4.85852        -0.000487     -0.000223     -0.000261
      6.36278      6.39174      1.02515        -0.000022      0.001376      0.000679
      2.51052      2.53098      0.70290        -0.000229     -0.000641     -0.000184
      6.16451      6.56849      4.53306         0.000441     -0.000736      0.000633
      9.86756      6.49994      0.79032        -0.000366     -0.001623     -0.000392
 -----------------------------------------------------------------------------------
    total drift:                               -0.009041     -0.000970     -0.021027
```

Strain 4 is ε₄ = 1.5%.

```
point 1
DAV:  30    -0.518134581737E+03    0.28187E-07   -0.38927E-06  9500   0.280E-02
   1 F= -.51813458E+03 E0= -.51813458E+03  d E =-.145292E-58  mag=    21.0000
  in kB      -7.88861    -7.72598    -8.59169    -0.18682    -6.07818    -0.07903
  largest force 183.3 meV/Å
point 2
DAV:  13    -0.518142090513E+03   -0.12417E-05   -0.25215E-05 16304   0.472E-02
   1 F= -.51814209E+03 E0= -.51814209E+03  d E =-.100825E-29  mag=    21.0000
  in kB      -8.89456    -8.53294    -7.81360     0.19857    -3.48522     0.29093
  largest force 20.3 meV/Å
point 3
DAV:  12    -0.518142282020E+03    0.14752E-05   -0.22514E-05 15208   0.440E-02
   1 F= -.51814228E+03 E0= -.51814228E+03  d E =-.731675E-21  mag=    21.0000
  in kB      -8.77203    -8.24759    -7.10839     0.15724    -3.58567     0.16167
  largest force 24.7 meV/Å
point 4
DAV:  11    -0.518142557707E+03   -0.69448E-06   -0.72722E-06 11512   0.313E-02
   1 F= -.51814256E+03 E0= -.51814256E+03  d E =-.236358E-16  mag=    21.0000
  in kB      -9.05753    -8.56071    -7.26718     0.15120    -3.69743     0.12819
  largest force 22.2 meV/Å
point 5
DAV:  14    -0.518142578552E+03   -0.55923E-07   -0.20683E-06  8432   0.191E-02
   1 F= -.51814258E+03 E0= -.51814258E+03  d E =-.406288E-30  mag=    21.0000
  in kB      -9.00103    -8.51635    -7.39083     0.15969    -3.72888     0.19777
  largest force 19.8 meV/Å
point 6
DAV:  14    -0.518142696706E+03   -0.74673E-07   -0.20465E-06  8136   0.190E-02
   1 F= -.51814270E+03 E0= -.51814270E+03  d E =-.119741E-24  mag=    21.0000
  in kB      -9.12572    -8.50295    -7.30652     0.13284    -3.66304     0.16589
  largest force 7.1 meV/Å
point 7
DAV:  29    -0.518142714768E+03    0.27127E-05   -0.31017E-06  9480   0.307E-02
   1 F= -.51814271E+03 E0= -.51814271E+03  d E =-.119929E-80  mag=    21.0000
  in kB      -9.21317    -8.57926    -7.37520     0.13233    -3.66304     0.16988
  largest force 6.3 meV/Å
point 8
DAV:  14    -0.518142675131E+03    0.13712E-06   -0.22349E-06  8456   0.204E-02
   1 F= -.51814268E+03 E0= -.51814268E+03  d E =-.222416E-41  mag=    21.0000
  in kB      -9.14217    -8.54090    -7.28551     0.18675    -3.58585     0.18968
  largest force 8.7 meV/Å
point 9
DAV:  14    -0.518142762635E+03   -0.73254E-07   -0.16895E-06  7984   0.170E-02
   1 F= -.51814276E+03 E0= -.51814276E+03  d E =-.651566E-29  mag=    21.0000
  in kB      -9.10949    -8.51151    -7.28008     0.15221    -3.64448     0.16546
  largest force 5.3 meV/Å
point 10
DAV:  14    -0.518142773627E+03    0.27932E-07   -0.14038E-06  7200   0.141E-02
   1 F= -.51814277E+03 E0= -.51814277E+03  d E =-.341194E-23  mag=    21.0000
  in kB      -9.16014    -8.53687    -7.25552     0.15596    -3.59453     0.17761
  largest force 9.9 meV/Å
point 11
DAV:  14    -0.518142724076E+03   -0.12934E-06   -0.26148E-06  7344   0.194E-02
   1 F= -.51814272E+03 E0= -.51814272E+03  d E =-.573257E-19  mag=    21.0000
  in kB      -9.15234    -8.52515    -7.26239     0.16867    -3.60432     0.18959
  largest force 15.4 meV/Å
point 12
DAV:  14    -0.518142682317E+03   -0.10624E-06   -0.22057E-06  7840   0.193E-02
   1 F= -.51814268E+03 E0= -.51814268E+03  d E =-.361678E-15  mag=    21.0000
  in kB      -9.15197    -8.55345    -7.33821     0.16309    -3.66430     0.15584
  largest force 7.4 meV/Å
point 13
DAV:  14    -0.518142688598E+03   -0.97622E-07   -0.20781E-06  8072   0.175E-02
   1 F= -.51814269E+03 E0= -.51814269E+03  d E =-.267711E-13  mag=    21.0000
  in kB      -9.17870    -8.50968    -7.23047     0.12711    -3.63433     0.15972
  largest force 8.4 meV/Å
point 14
DAV:  14    -0.518142742532E+03   -0.48429E-07   -0.18811E-06  8080   0.175E-02
   1 F= -.51814274E+03 E0= -.51814274E+03  d E =-.233881E-28  mag=    21.0000
  in kB      -9.12543    -8.51779    -7.18699     0.16665    -3.58778     0.19521
  largest force 7.8 meV/Å
point 15
DAV:  14    -0.518142746031E+03   -0.35350E-06   -0.18491E-06  7952   0.163E-02
   1 F= -.51814275E+03 E0= -.51814275E+03  d E =-.105026E-24  mag=    21.0000
  in kB      -9.31469    -8.59506    -7.30868     0.15815    -3.63380     0.16732
  largest force 14.4 meV/Å
point 16
DAV:  14    -0.518142699983E+03    0.52729E-07   -0.21224E-06  7744   0.183E-02
   1 F= -.51814270E+03 E0= -.51814270E+03  d E =-.322304E-22  mag=    21.0000
  in kB      -9.00734    -8.47608    -7.21881     0.13920    -3.64117     0.15806
  largest force 11.1 meV/Å
point 17
DAV:  14    -0.518142717330E+03   -0.10217E-06   -0.18771E-06  7760   0.172E-02
   1 F= -.51814272E+03 E0= -.51814272E+03  d E =-.143771E-19  mag=    21.0000
  in kB      -9.24949    -8.53067    -7.15161     0.16348    -3.57040     0.20132
  largest force 7.5 meV/Å
point 18
DAV:  30    -0.518142762734E+03    0.44796E-06   -0.22278E-06  9176   0.213E-02
   1 F= -.51814276E+03 E0= -.51814276E+03  d E =-.324941E-33  mag=    21.0000
  in kB      -9.13647    -8.53412    -7.29589     0.15072    -3.64582     0.16935
  largest force 5.8 meV/Å
point 19
DAV:  14    -0.518142764043E+03   -0.45511E-07   -0.30736E-07  8168   0.804E-03
   1 F= -.51814276E+03 E0= -.51814276E+03  d E =-.318006E-12  mag=    21.0000
  in kB      -9.15008    -8.54950    -7.31365     0.15105    -3.64625     0.16995
  largest force 2.7 meV/Å
```

The last point's cell, positions and forces are:

```
  volume of cell :      704.28
      direct lattice vectors                 reciprocal lattice vectors
     7.663986500  0.008028300  0.003975000     0.130549697 -0.061664065 -0.009070300
     3.690093800  7.803731700  0.058521700    -0.000122887  0.128369422 -0.022334640
     1.789996600  2.054314200 11.797421100    -0.000043378 -0.000616006  0.084878136

 POSITION                                       TOTAL-FORCE (eV/Angst)
 -----------------------------------------------------------------------------------
      7.99688      4.38221     10.98068         0.000515      0.000074     -0.000141
      6.02598      6.46486     10.28509        -0.000101     -0.000790     -0.001273
      2.55496      2.90617      6.66231         0.000650     -0.000719     -0.000951
      8.18740      2.58056      8.21613        -0.000688     -0.000259     -0.001194
      9.94752      6.53121      2.83083         0.000203     -0.001676     -0.000547
      9.94759      4.50678      8.75615        -0.000457     -0.000489     -0.000586
      8.22128      2.50107      4.76466         0.000193     -0.000086      0.000520
      2.81554      4.48110      0.98533         0.000196      0.000375     -0.000475
      9.74531      6.05805      6.81367         0.000549     -0.000279     -0.000772
      5.99927      2.46918      6.53875        -0.000092     -0.000330     -0.000147
      4.22634      6.49404      0.98838        -0.000786      0.000198     -0.000428
      8.12760      8.45689     11.00076         0.000338      0.000650     -0.001274
      2.23645      2.50774     10.37521        -0.000835     -0.000733      0.000097
      6.40518      8.63618      5.06371        -0.000637     -0.000387      0.000105
      8.09107      6.46643      8.67715        -0.001172      0.000801     -0.001147
      4.44669      7.48504      3.85233         0.000263     -0.000613      0.000546
      9.87410      8.32659      8.51297         0.000356      0.000216     -0.000220
      6.94067      7.44119      2.89875        -0.000000     -0.000780      0.001488
      6.70302      0.78401      1.15877        -0.000283     -0.000176     -0.000108
      6.00956      0.87390      4.27190         0.000641      0.000473      0.000447
      8.20569      6.66636      4.89867        -0.000333     -0.000092      0.001134
      8.13952      2.83902      0.77331         0.001406      0.000020     -0.000467
      4.32520      4.51577     10.69940        -0.000329     -0.000327     -0.000682
     10.02313      6.45017     10.47976        -0.000528      0.000193     -0.000347
      9.92815      4.64817      4.56097        -0.000312     -0.000006      0.001190
      4.18150      2.54956      8.55005         0.001811      0.000451      0.001319
      8.16324      5.35358      1.35857         0.000241      0.000751     -0.000759
      6.14611      4.54469      8.25691         0.000137     -0.001820     -0.000138
      6.50891      2.88324      2.70169        -0.000249      0.000237      0.001291
      5.93585      4.30887      0.65487         0.000170      0.001584     -0.000369
      6.71442      4.61201      4.98402        -0.000328      0.000071      0.000165
      4.38571      2.97376      4.45080         0.000508      0.000011      0.001079
      8.14738      7.59298      0.75275         0.000132     -0.000024     -0.000596
     11.73299      8.43934     10.79668        -0.000882     -0.001106     -0.000601
      6.30020      2.65790     10.14937         0.000395     -0.000013     -0.001231
     11.20662      7.96465      6.20728        -0.000135      0.000295      0.000947
      4.09508      6.43803      8.40605         0.000451      0.000039     -0.000036
      2.33004      2.52689      2.74208         0.000110      0.001136      0.000355
      6.03356      8.52365      8.46404        -0.000122     -0.002151     -0.000520
      5.70426      5.45304      2.90187         0.000375      0.000993      0.000422
      2.04820      0.64589      0.87089         0.000257      0.000561      0.000218
      6.31419      6.67572      6.66170        -0.000974      0.000645     -0.000837
      4.44416      5.65093      5.33445         0.000377      0.000363     -0.000197
      4.49920      2.29400      1.16351        -0.001374     -0.000232     -0.000465
      2.33577      2.56649      8.63789         0.000264     -0.000477      0.000341
      9.93786      6.49108      8.73617        -0.000359     -0.001077      0.000196
      6.32347      2.56192      0.87849         0.000049      0.000080     -0.000697
      6.18225      2.60484      8.42458        -0.000364      0.001164      0.000271
      6.09850      6.47566      8.54332        -0.000211      0.001562      0.000512
      2.47489      2.74721      4.76467        -0.000022      0.000589      0.002590
      6.30467      2.74477      4.66711        -0.000227     -0.000924      0.001348
     10.35079      6.77007      4.95370         0.000313      0.000693      0.001662
      6.35592      6.41358      1.10116        -0.000033     -0.000350     -0.001727
      2.50529      2.54989      0.77411        -0.000100      0.000365      0.000195
      6.16604      6.60204      4.61947         0.000067      0.000270     -0.000373
      9.86061      6.52558      0.87352         0.000966      0.001058      0.000864
 -----------------------------------------------------------------------------------
    total drift:                               -0.015004      0.004512     -0.019618
```

Strain 4 reversed is ε₄ = −1.5%.

```
point 1
DAV:  31    -0.518134606859E+03   -0.18994E-05   -0.98018E-06 11336   0.422E-02
   1 F= -.51813461E+03 E0= -.51813461E+03  d E =-.327646E-30  mag=    21.0000
  in kB      -8.21460    -8.35199    -7.69815     0.23447     6.04729     0.13230
  largest force 198.2 meV/Å
point 2
DAV:  14    -0.518142356037E+03   -0.20877E-05   -0.10656E-05 12592   0.361E-02
   1 F= -.51814236E+03 E0= -.51814236E+03  d E =-.192731E-13  mag=    21.0000
  in kB      -7.36134    -7.71685    -8.88732    -0.21950     3.32272    -0.16556
  largest force 43.7 meV/Å
point 3
DAV:  13    -0.518142452807E+03    0.10692E-05   -0.12918E-05 13408   0.389E-02
   1 F= -.51814245E+03 E0= -.51814245E+03  d E =-.136704E-29  mag=    21.0000
  in kB      -6.83701    -7.60413    -8.70494    -0.15261     3.39032    -0.10664
  largest force 45.6 meV/Å
point 4
DAV:  12    -0.518143134149E+03   -0.17035E-05   -0.49787E-06  9568   0.332E-02
   1 F= -.51814313E+03 E0= -.51814313E+03  d E =-.858311E-28  mag=    21.0000
  in kB      -6.96432    -7.63708    -8.65125    -0.17878     3.56540    -0.12951
  largest force 13.2 meV/Å
point 5
DAV:  14    -0.518143155057E+03    0.61828E-06   -0.21358E-06  7752   0.189E-02
   1 F= -.51814316E+03 E0= -.51814316E+03  d E =-.579441E-28  mag=    21.0000
  in kB      -6.96897    -7.68178    -8.79773    -0.15142     3.55021    -0.12300
  largest force 28.2 meV/Å
point 6
DAV:  14    -0.518143180724E+03   -0.46678E-06   -0.18380E-06  7704   0.171E-02
   1 F= -.51814318E+03 E0= -.51814318E+03  d E =-.484391E-26  mag=    21.0000
  in kB      -6.89092    -7.69420    -8.87105    -0.14214     3.51905    -0.10913
  largest force 10.7 meV/Å
point 7
DAV:  14    -0.518143114279E+03   -0.20405E-06   -0.21535E-06  8136   0.183E-02
   1 F= -.51814311E+03 E0= -.51814311E+03  d E =-.149388E-24  mag=    21.0000
  in kB      -7.02536    -7.74587    -8.92161    -0.19501     3.47612    -0.10154
  largest force 27.9 meV/Å
point 8
DAV:  14    -0.518143255420E+03    0.38391E-06   -0.15254E-06  7600   0.161E-02
   1 F= -.51814326E+03 E0= -.51814326E+03  d E =-.260584E-24  mag=    21.0000
  in kB      -6.80863    -7.65387    -8.85736    -0.17156     3.49603    -0.11934
  largest force 8.6 meV/Å
point 9
DAV:  14    -0.518143284557E+03   -0.66233E-07   -0.15386E-06  7368   0.157E-02
   1 F= -.51814328E+03 E0= -.51814328E+03  d E =-.236103E-23  mag=    21.0000
  in kB      -6.61717    -7.63208    -8.98893    -0.17389     3.44087    -0.10186
  largest force 11.7 meV/Å
point 10
DAV:  27    -0.518143273905E+03   -0.23053E-05   -0.96601E-06 11944   0.541E-02
   1 F= -.51814327E+03 E0= -.51814327E+03  d E =-.135389E-80  mag=    21.0000
  in kB      -6.79323    -7.61881    -8.82111    -0.17376     3.49451    -0.12636
  largest force 10.5 meV/Å
point 11
DAV:  14    -0.518143249975E+03   -0.10417E-06   -0.16644E-06  8632   0.169E-02
   1 F= -.51814325E+03 E0= -.51814325E+03  d E =-.168125E-40  mag=    21.0000
  in kB      -6.72990    -7.68967    -9.14956    -0.15899     3.44684    -0.09358
  largest force 15.1 meV/Å
point 12
DAV:  14    -0.518143228149E+03   -0.41657E-06   -0.15515E-06  8072   0.150E-02
   1 F= -.51814323E+03 E0= -.51814323E+03  d E =-.263041E-30  mag=    21.0000
  in kB      -6.82731    -7.70244    -9.11128    -0.15923     3.48742    -0.10330
  largest force 11.5 meV/Å
point 13
DAV:  14    -0.518143172111E+03   -0.58426E-07   -0.20726E-06  7880   0.170E-02
   1 F= -.51814317E+03 E0= -.51814317E+03  d E =-.793609E-24  mag=    21.0000
  in kB      -6.64172    -7.61168    -8.81006    -0.19897     3.41662    -0.13624
  largest force 24.9 meV/Å
point 14
DAV:  14    -0.518143246205E+03   -0.23913E-06   -0.18328E-06  7488   0.171E-02
   1 F= -.51814325E+03 E0= -.51814325E+03  d E =-.108219E-17  mag=    21.0000
  in kB      -6.58354    -7.64640    -8.85263    -0.18163     3.47700    -0.09124
  largest force 13.3 meV/Å
point 15
DAV:  14    -0.518143173606E+03   -0.27259E-06   -0.20780E-06  7720   0.162E-02
   1 F= -.51814317E+03 E0= -.51814317E+03  d E =-.136838E-12  mag=    21.0000
  in kB      -6.80800    -7.73727    -8.94630    -0.17464     3.48063    -0.09770
  largest force 27.8 meV/Å
point 16
DAV:  38    -0.518143250290E+03   -0.17477E-05   -0.16059E-05 12960   0.353E-02
   1 F= -.51814325E+03 E0= -.51814325E+03  d E =-.128827E-40  mag=    21.0000
  in kB      -6.58451    -7.43483    -8.64608    -0.17320     3.49467    -0.12559
  largest force 9.6 meV/Å
point 17
DAV:  14    -0.518143296980E+03   -0.39538E-07   -0.14073E-06  8152   0.153E-02
   1 F= -.51814330E+03 E0= -.51814330E+03  d E =-.649271E-24  mag=    21.0000
  in kB      -6.67474    -7.64977    -9.03466    -0.16144     3.45400    -0.08509
  largest force 10.8 meV/Å
point 18
DAV:  14    -0.518143270230E+03   -0.38175E-06   -0.13439E-06  7248   0.141E-02
   1 F= -.51814327E+03 E0= -.51814327E+03  d E =-.459067E-17  mag=    21.0000
  in kB      -6.81160    -7.66897    -8.99674    -0.16257     3.48941    -0.10029
  largest force 9.8 meV/Å
point 19
DAV:  14    -0.518143222730E+03   -0.29482E-07   -0.14943E-06  7520   0.160E-02
   1 F= -.51814322E+03 E0= -.51814322E+03  d E =-.253399E-13  mag=    21.0000
  in kB      -6.67733    -7.66728    -8.88666    -0.19262     3.42635    -0.13119
  largest force 16.3 meV/Å
point 20
DAV:  14    -0.518143272807E+03   -0.42864E-06   -0.18408E-06  7424   0.167E-02
   1 F= -.51814327E+03 E0= -.51814327E+03  d E =-.913209E-28  mag=    21.0000
  in kB      -6.64836    -7.66419    -8.94183    -0.16716     3.48407    -0.09531
  largest force 14.9 meV/Å
point 21
DAV:  14    -0.518143254317E+03   -0.22756E-06   -0.13236E-06  7232   0.142E-02
   1 F= -.51814325E+03 E0= -.51814325E+03  d E =-.249192E-24  mag=    21.0000
  in kB      -6.82205    -7.66619    -8.87049    -0.17225     3.49482    -0.12492
  largest force 11.1 meV/Å
point 22
DAV:  14    -0.518143255533E+03   -0.23399E-07   -0.26486E-07  6720   0.711E-03
   1 F= -.51814326E+03 E0= -.51814326E+03  d E =-.137804E-21  mag=    21.0000
  in kB      -6.81696    -7.66024    -8.86594    -0.17242     3.49486    -0.12461
  largest force 9.4 meV/Å
```

The last point's cell, positions and forces are:

```
  volume of cell :      704.28
      direct lattice vectors                 reciprocal lattice vectors
     7.663986500  0.007969500  0.003855000     0.130549696 -0.061807065 -0.009996334
     3.690093800  7.803731700 -0.058534300    -0.000122886  0.128048827 -0.020411503
     1.789996600  1.877574000 11.767931900    -0.000043377  0.000657169  0.084878445

 POSITION                                       TOTAL-FORCE (eV/Angst)
 -----------------------------------------------------------------------------------
      8.01925      4.17248     10.90258         0.001353     -0.000281     -0.006269
      6.01410      6.34691     10.18992        -0.001603     -0.000078     -0.000231
      2.49745      2.82829      6.62069        -0.003626     -0.001673     -0.000809
      8.17494      2.45907      8.23475        -0.000887      0.000594      0.004129
      9.94800      6.47596      2.73457         0.003699     -0.001956      0.000041
      9.94568      4.39803      8.68411        -0.000200      0.000995      0.000195
      8.22003      2.41954      4.69064        -0.000451     -0.001335     -0.001696
      2.82064      4.45420      0.90943         0.000852     -0.000012      0.000739
      9.74063      5.97430      6.71907        -0.000020     -0.000192      0.000627
      6.03822      2.38309      6.50740         0.002525      0.001562      0.000614
      4.23624      6.46487      0.91547         0.000027     -0.000844     -0.002153
      8.12242      8.24615     10.87466         0.000218      0.000083     -0.000366
      2.29069      2.40226     10.33496         0.002078     -0.000776     -0.000697
      6.39670      8.56383      4.96554         0.001569      0.000490     -0.000508
      8.09290      6.34044      8.59944         0.000203      0.001426     -0.000808
      4.44195      7.41102      3.75675        -0.000011      0.000874      0.002200
      9.86493      8.21067      8.40182        -0.000372      0.002870      0.001531
      6.91908      7.41407      2.79344         0.001093     -0.000907     -0.000156
      6.70812      0.75248      1.13526         0.000565     -0.007439     -0.000658
      6.01519      0.79912      4.26600        -0.000714     -0.000593      0.000599
      8.20270      6.59752      4.78403        -0.000068     -0.001123     -0.001100
      8.13962      2.81279      0.74247         0.009316     -0.001514      0.000473
      4.30807      4.36667     10.61541         0.000243     -0.000109     -0.001518
     10.04494      6.33207     10.39269        -0.001665     -0.001234      0.000319
      9.92607      4.57460      4.48598         0.000459     -0.001062      0.001128
      4.17651      2.42518      8.45028         0.001209      0.001006     -0.002407
      8.16801      5.32214      1.26382         0.000284     -0.000222      0.001099
      6.14684      4.43257      8.20821         0.000081      0.002927     -0.000743
      6.47625      2.83000      2.65967        -0.001633     -0.001516      0.002788
      5.93819      4.27114      0.58668         0.000994      0.004877      0.000404
      6.71126      4.53884      4.91250         0.000408     -0.000515     -0.001304
      4.38058      2.89085      4.44305        -0.000678     -0.000227      0.002193
      8.15206      7.55404      0.64883        -0.000217     -0.001333      0.000587
     11.76727      8.30978     10.66781        -0.000448      0.001201     -0.001588
      6.23565      2.52254     10.12947        -0.003428      0.001728      0.001429
     11.20221      7.89316      6.10988        -0.000332      0.001814      0.000730
      4.09317      6.32378      8.29860         0.000892      0.001016      0.000557
      2.35515      2.48800      2.69216         0.001500     -0.000275      0.001319
      6.02522      8.41107      8.33580        -0.001304      0.001510     -0.001210
      5.73373      5.39757      2.81602        -0.001970     -0.000231      0.000295
      2.06240      0.61593      0.83423         0.000507     -0.001567      0.000142
      6.32840      6.57483      6.56716         0.000429      0.000523     -0.000905
      4.44339      5.58195      5.23848        -0.000165      0.000825     -0.000238
      4.49888      2.26035      1.09036        -0.008183     -0.000440     -0.001191
      2.33320      2.45697      8.59656         0.000211      0.003666      0.004146
      9.93866      6.37990      8.64768        -0.000718      0.002760      0.002668
      6.32423      2.52617      0.83178        -0.000570     -0.002065     -0.000719
      6.17247      2.49124      8.39898         0.003499      0.001391      0.000546
      6.09914      6.36620      8.44935        -0.003333      0.000923     -0.000972
      2.46773      2.67442      4.72260         0.000204     -0.001558     -0.001162
      6.30365      2.67300      4.63098         0.000601     -0.001747     -0.003792
     10.35006      6.69760      4.85863         0.000653      0.000184     -0.000754
      6.36124      6.37993      1.00418        -0.001546     -0.004193     -0.001158
      2.50417      2.51851      0.72110        -0.000315     -0.000784      0.002407
      6.16597      6.53541      4.52335        -0.000609     -0.000234     -0.000765
      9.86749      6.49001      0.77726        -0.000603      0.002792      0.001971
 -----------------------------------------------------------------------------------
    total drift:                                0.000432      0.012540     -0.010079
```

Strain 5 is ε₅ = 1.5%.

```
point 1
DAV:  29    -0.518135562835E+03    0.46787E-06   -0.51146E-06  9816   0.367E-02
   1 F= -.51813556E+03 E0= -.51813556E+03  d E =-.165764E-54  mag=    21.0001
  in kB      -8.48627    -8.64526    -8.34224    -0.21565    -0.14414    -5.76676
  largest force 138.8 meV/Å
point 2
DAV:  13    -0.518142139601E+03    0.18628E-06   -0.21044E-05 15608   0.420E-02
   1 F= -.51814214E+03 E0= -.51814214E+03  d E =-.413668E-31  mag=    21.0000
  in kB      -7.96425    -8.12454    -8.31866    -0.40527     0.20171    -3.43271
  largest force 20.9 meV/Å
point 3
DAV:  13    -0.518142187938E+03    0.22267E-06   -0.78232E-06 11224   0.306E-02
   1 F= -.51814219E+03 E0= -.51814219E+03  d E =-.502370E-27  mag=    21.0000
  in kB      -7.59543    -7.57005    -8.15713    -0.45595     0.10454    -3.55538
  largest force 16.3 meV/Å
point 4
DAV:  11    -0.518142614298E+03   -0.22983E-05   -0.23922E-05 17192   0.487E-02
   1 F= -.51814261E+03 E0= -.51814261E+03  d E =-.206760E-24  mag=    21.0000
  in kB      -7.69344    -7.83844    -8.00301    -0.39027     0.12625    -3.68671
  largest force 22.8 meV/Å
point 5
DAV:  14    -0.518142041759E+03   -0.48747E-06   -0.17956E-06  8560   0.184E-02
   1 F= -.51814204E+03 E0= -.51814204E+03  d E =-.345155E-20  mag=    21.0000
  in kB      -7.80948    -8.07009    -8.32082    -0.35753     0.10692    -3.67325
  largest force 18.4 meV/Å
point 6
DAV:  14    -0.518142594234E+03   -0.44449E-07   -0.18871E-06  8232   0.179E-02
   1 F= -.51814259E+03 E0= -.51814259E+03  d E =-.378422E-17  mag=    21.0000
  in kB      -7.68389    -7.91190    -8.26244    -0.40090     0.12473    -3.62605
  largest force 15.5 meV/Å
point 7
DAV:  14    -0.518142529949E+03   -0.14181E-07   -0.13422E-06  7312   0.142E-02
   1 F= -.51814253E+03 E0= -.51814253E+03  d E =-.416366E-13  mag=    21.0000
  in kB      -7.65177    -7.90152    -8.31439    -0.40882     0.09105    -3.58734
  largest force 15.4 meV/Å
point 8
DAV:  14    -0.518142618694E+03   -0.56185E-07   -0.10900E-06  7120   0.130E-02
   1 F= -.51814262E+03 E0= -.51814262E+03  d E =-.272631E-26  mag=    21.0000
  in kB      -7.70485    -7.91034    -8.22514    -0.39429     0.12242    -3.61901
  largest force 9.3 meV/Å
point 9
DAV:  14    -0.518142589414E+03   -0.35725E-08   -0.17097E-06  8128   0.167E-02
   1 F= -.51814259E+03 E0= -.51814259E+03  d E =-.408624E-20  mag=    21.0000
  in kB      -7.49081    -7.90170    -8.30038    -0.41845     0.05674    -3.61184
  largest force 10.6 meV/Å
point 10
DAV:  14    -0.518142613791E+03   -0.29799E-06   -0.18935E-06  7960   0.165E-02
   1 F= -.51814261E+03 E0= -.51814261E+03  d E =-.142170E-15  mag=    21.0000
  in kB      -7.64644    -7.83993    -8.24449    -0.40852     0.09864    -3.59620
  largest force 12.4 meV/Å
point 11
DAV:  28    -0.518142631831E+03    0.25030E-05   -0.63516E-06 10592   0.376E-02
   1 F= -.51814263E+03 E0= -.51814263E+03  d E =-.487440E-40  mag=    20.9999
  in kB      -7.65786    -7.84435    -8.15399    -0.39546     0.12198    -3.62348
  largest force 5.3 meV/Å
point 12
DAV:  14    -0.518142621308E+03    0.26648E-06   -0.18853E-06  8496   0.176E-02
   1 F= -.51814262E+03 E0= -.51814262E+03  d E =-.625065E-24  mag=    21.0000
  in kB      -7.58797    -7.85573    -8.38927    -0.42468     0.08528    -3.64576
  largest force 11.5 meV/Å
point 13
DAV:  14    -0.518142655644E+03   -0.43152E-06   -0.14660E-06  8040   0.157E-02
   1 F= -.51814266E+03 E0= -.51814266E+03  d E =-.146704E-15  mag=    21.0000
  in kB      -7.66511    -7.89385    -8.27410    -0.40253     0.11026    -3.61462
  largest force 5.3 meV/Å
point 14
DAV:  14    -0.518142667494E+03   -0.25502E-06   -0.14019E-06  7200   0.139E-02
   1 F= -.51814267E+03 E0= -.51814267E+03  d E =-.152836E-14  mag=    21.0000
  in kB      -7.61070    -7.86265    -8.24661    -0.40623     0.10200    -3.62699
  largest force 14.1 meV/Å
point 15
DAV:  14    -0.518142632025E+03   -0.36111E-06   -0.14906E-06  7272   0.143E-02
   1 F= -.51814263E+03 E0= -.51814263E+03  d E =-.559371E-14  mag=    21.0000
  in kB      -7.70414    -7.88020    -8.22096    -0.42585     0.09653    -3.62947
  largest force 15.3 meV/Å
point 16
DAV:  14    -0.518142587912E+03    0.95395E-07   -0.15677E-06  7672   0.157E-02
   1 F= -.51814259E+03 E0= -.51814259E+03  d E =-.130069E-13  mag=    21.0000
  in kB      -7.69681    -7.91484    -8.33276    -0.39437     0.12429    -3.58770
  largest force 13.5 meV/Å
point 17
DAV:  28    -0.518142631831E+03    0.25034E-05   -0.63515E-06 10592   0.376E-02
   1 F= -.51814263E+03 E0= -.51814263E+03  d E =-.487440E-40  mag=    20.9999
  in kB      -7.65785    -7.84435    -8.15399    -0.39546     0.12198    -3.62348
  largest force 5.3 meV/Å
point 18
DAV:  14    -0.518142621309E+03    0.26614E-06   -0.18853E-06  8496   0.176E-02
   1 F= -.51814262E+03 E0= -.51814262E+03  d E =-.625067E-24  mag=    21.0000
  in kB      -7.58797    -7.85573    -8.38927    -0.42468     0.08528    -3.64576
  largest force 11.5 meV/Å
point 19
DAV:  14    -0.518142655644E+03   -0.43134E-06   -0.14659E-06  8040   0.157E-02
   1 F= -.51814266E+03 E0= -.51814266E+03  d E =-.146705E-15  mag=    21.0000
  in kB      -7.66511    -7.89385    -8.27410    -0.40253     0.11026    -3.61462
  largest force 5.3 meV/Å
point 20
DAV:  14    -0.518142667496E+03   -0.25520E-06   -0.14018E-06  7200   0.139E-02
   1 F= -.51814267E+03 E0= -.51814267E+03  d E =-.152839E-14  mag=    21.0000
  in kB      -7.61070    -7.86265    -8.24660    -0.40623     0.10200    -3.62699
  largest force 14.1 meV/Å
point 21
DAV:  14    -0.518142617698E+03   -0.38480E-06   -0.14073E-06  7120   0.144E-02
   1 F= -.51814262E+03 E0= -.51814262E+03  d E =-.567397E-14  mag=    21.0000
  in kB      -7.71266    -7.91277    -8.23199    -0.39472     0.12018    -3.62395
  largest force 13.1 meV/Å
point 22
DAV:  14    -0.518142618909E+03   -0.23574E-07   -0.21773E-07  6720   0.639E-03
   1 F= -.51814262E+03 E0= -.51814262E+03  d E =-.146166E-13  mag=    21.0000
  in kB      -7.70078    -7.90178    -8.21992    -0.39437     0.12086    -3.62356
  largest force 6.1 meV/Å
```

The last point's cell, positions and forces are:

```
  volume of cell :      704.28
      direct lattice vectors                 reciprocal lattice vectors
     7.664015900  0.007998900  0.061394900     0.130628539 -0.061732093 -0.010512495
     3.690093800  7.803731700  0.027669400     0.000037404  0.128201913 -0.021372150
     1.878366700  1.965944100 11.796101500    -0.000679967  0.000020580  0.084878616

 POSITION                                       TOTAL-FORCE (eV/Angst)
 -----------------------------------------------------------------------------------
      8.10447      4.26841     11.00192         0.001498      0.001131     -0.001345
      6.07912      6.40550     10.28695         0.001944      0.002351     -0.000944
      2.57559      2.86329      6.66065        -0.000143      0.001304     -0.000497
      8.24386      2.51004      8.30099        -0.003146      0.004393      0.000434
      9.96776      6.49969      2.85582        -0.001527      0.002232      0.000735
     10.00018      4.45204      8.79737         0.004359     -0.000115     -0.000606
      8.25290      2.46495      4.78897         0.001057      0.000849     -0.000946
      2.83092      4.46561      0.96143         0.000828     -0.000334      0.003345
      9.78907      6.01092      6.84242         0.000019      0.000699     -0.001164
      6.07405      2.43600      6.57146         0.001470      0.000518      0.001093
      4.24449      6.47685      0.97250         0.002166     -0.000625      0.001394
      8.22381      8.35374     10.99861        -0.000403     -0.001767     -0.000813
      2.34045      2.45046     10.37846         0.000453     -0.000897     -0.001502
      6.42180      8.59775      5.05829        -0.000839     -0.000220      0.001428
      8.15001      6.41744      8.70609        -0.003265     -0.002106     -0.000986
      4.47429      7.44508      3.83144        -0.000053     -0.000903     -0.000212
      9.93361      8.27336      8.53888        -0.000313     -0.000658      0.000568
      6.96900      7.41385      2.90039        -0.001563      0.001440     -0.000569
      6.71489      0.76607      1.20013         0.000920     -0.001292     -0.002425
      6.04671      0.83832      4.31195        -0.000809      0.000324      0.001993
      8.23894      6.63681      4.91102         0.000010     -0.000583     -0.001206
      8.15334      2.82073      0.81304         0.005748      0.000504      0.001518
      4.39609      4.43225     10.68795        -0.001373      0.002871     -0.001212
     10.09821      6.38766     10.50835        -0.001133      0.000859     -0.000223
      9.96648      4.61262      4.60034         0.001260      0.000154     -0.001534
      4.24100      2.50107      8.52267        -0.002714     -0.002977      0.001221
      8.17925      5.33590      1.37239         0.001940      0.000102      0.001047
      6.22260      4.49316      8.28194        -0.002333     -0.001850      0.001300
      6.50989      2.85911      2.72553        -0.001436     -0.001668      0.002350
      5.95408      4.28763      0.65930        -0.000870      0.002577      0.001325
      6.74814      4.57890      4.97877         0.000632     -0.000207      0.000414
      4.41663      2.92850      4.48606         0.000387      0.000029      0.001139
      8.16395      7.57135      0.75575         0.002174     -0.000237     -0.000609
     11.83508      8.37130     10.81717        -0.000275     -0.002414     -0.000506
      6.32771      2.59777     10.18922         0.001646      0.002151      0.000663
     11.22863      7.93416      6.23502         0.000247      0.000681      0.000574
      4.15293      6.37835      8.37383        -0.002804      0.003778     -0.000082
      2.36475      2.51480      2.73579         0.001218     -0.003211      0.000471
      6.10037      8.46859      8.44739        -0.001879     -0.000747     -0.001630
      5.72945      5.42654      2.89763         0.001559      0.000337      0.000664
      2.07002      0.62926      0.88927         0.000754     -0.000437     -0.004384
      6.36085      6.62202      6.66205         0.001979     -0.001004      0.000387
      4.47871      5.62160      5.32689         0.000245      0.000646      0.001055
      4.51073      2.27754      1.16344         0.000619     -0.001956     -0.003320
      2.39624      2.51402      8.63972        -0.004979     -0.001536     -0.000232
      9.99567      6.43956      8.76558        -0.005765     -0.001942     -0.000169
      6.33723      2.54178      0.90109         0.003702      0.001239      0.002090
      6.23963      2.55262      8.46130        -0.002459     -0.000634      0.001282
      6.15658      6.42337      8.54491        -0.003694     -0.000678     -0.001239
      2.50293      2.71109      4.76334        -0.000267     -0.000288      0.000510
      6.33703      2.70862      4.69420         0.000775     -0.000660     -0.000938
     10.38209      6.73504      4.98034         0.000163     -0.000862     -0.000006
      6.37338      6.39476      1.09970         0.001747     -0.000577      0.000127
      2.51981      2.53232      0.76483         0.000606      0.000217      0.000854
      6.19784      6.56770      4.61768         0.000199      0.000346     -0.000607
      9.87900      6.50615      0.89860         0.001715      0.001655     -0.000078
 -----------------------------------------------------------------------------------
    total drift:                               -0.014090     -0.004121     -0.019779
```

Strain 5 reversed is ε₅ = −1.5%.

```
point 1
DAV:  44    -0.518134927383E+03    0.15711E-06   -0.64315E-06  9080   0.276E-02
   1 F= -.51813493E+03 E0= -.51813493E+03  d E =-.624491E-25  mag=    21.0000
  in kB      -7.34362    -7.42748    -7.86610     0.26590     0.07155     5.80391
  largest force 146.5 meV/Å
point 2
DAV:  13    -0.518141487854E+03    0.60238E-06   -0.11994E-05 12632   0.356E-02
   1 F= -.51814149E+03 E0= -.51814149E+03  d E =-.242191E-15  mag=    21.0000
  in kB      -8.29190    -8.45767    -8.20991     0.39923    -0.23383     3.51573
  largest force 45.8 meV/Å
point 3
DAV:  13    -0.518141303622E+03   -0.10128E-05   -0.94811E-06 11232   0.308E-02
   1 F= -.51814130E+03 E0= -.51814130E+03  d E =-.456831E-28  mag=    21.0000
  in kB      -8.18748    -8.53432    -7.89189     0.47509    -0.14228     3.64486
  largest force 37.8 meV/Å
point 4
DAV:  13    -0.518141767192E+03    0.62394E-06   -0.43543E-06  9120   0.255E-02
   1 F= -.51814177E+03 E0= -.51814177E+03  d E =-.455470E-23  mag=    21.0000
  in kB      -8.23482    -8.43442    -8.13544     0.36941    -0.19416     3.68902
  largest force 23.2 meV/Å
point 5
DAV:  31    -0.518141775434E+03    0.26740E-05   -0.26932E-06  9064   0.212E-02
   1 F= -.51814178E+03 E0= -.51814178E+03  d E =-.152609E-84  mag=    21.0000
  in kB      -8.24065    -8.43513    -8.12494     0.36787    -0.19621     3.68931
  largest force 23.4 meV/Å
point 6
DAV:  14    -0.518141726654E+03    0.12466E-06   -0.32065E-06  8776   0.218E-02
   1 F= -.51814173E+03 E0= -.51814173E+03  d E =-.170068E-32  mag=    21.0000
  in kB      -8.30751    -8.35387    -7.93055     0.45179    -0.17245     3.70526
  largest force 24.4 meV/Å
point 7
DAV:  14    -0.518141849248E+03   -0.13151E-06   -0.29120E-06  8288   0.209E-02
   1 F= -.51814185E+03 E0= -.51814185E+03  d E =-.316384E-27  mag=    21.0000
  in kB      -8.16379    -8.25723    -7.97864     0.40001    -0.20613     3.65798
  largest force 18.2 meV/Å
point 8
DAV:  14    -0.518141809571E+03   -0.42334E-06   -0.19975E-06  7896   0.181E-02
   1 F= -.51814181E+03 E0= -.51814181E+03  d E =-.528492E-24  mag=    21.0000
  in kB      -8.28028    -8.43902    -7.98913     0.40271    -0.13004     3.70442
  largest force 30.8 meV/Å
point 9
DAV:  14    -0.518141826430E+03    0.99950E-07   -0.19873E-06  8600   0.176E-02
   1 F= -.51814183E+03 E0= -.51814183E+03  d E =-.359546E-21  mag=    21.0000
  in kB      -8.34267    -8.38448    -7.86041     0.41754    -0.16053     3.68535
  largest force 6.5 meV/Å
point 10
DAV:  14    -0.518141885609E+03   -0.29604E-06   -0.21622E-06  7696   0.182E-02
   1 F= -.51814189E+03 E0= -.51814189E+03  d E =-.495391E-19  mag=    21.0000
  in kB      -8.21679    -8.25311    -7.81210     0.41612    -0.16809     3.65969
  largest force 22.9 meV/Å
point 11
DAV:  14    -0.518141894085E+03   -0.25291E-06   -0.12880E-06  7448   0.138E-02
   1 F= -.51814189E+03 E0= -.51814189E+03  d E =-.144721E-16  mag=    21.0000
  in kB      -8.30624    -8.38544    -7.92708     0.40050    -0.15398     3.67683
  largest force 13.1 meV/Å
point 12
DAV:  14    -0.518141780209E+03   -0.32460E-06   -0.14913E-06  7488   0.140E-02
   1 F= -.51814178E+03 E0= -.51814178E+03  d E =-.266812E-14  mag=    21.0000
  in kB      -8.30093    -8.43039    -7.92975     0.42860    -0.15227     3.70338
  largest force 22.6 meV/Å
point 13
DAV:  30    -0.518141825417E+03   -0.22329E-05   -0.21976E-06  9208   0.246E-02
   1 F= -.51814183E+03 E0= -.51814183E+03  d E =-.825929E-92  mag=    21.0000
  in kB      -8.32746    -8.36903    -7.83799     0.41554    -0.16168     3.68723
  largest force 4.9 meV/Å
point 14
DAV:  14    -0.518141822128E+03   -0.59884E-06   -0.28123E-06  8632   0.214E-02
   1 F= -.51814182E+03 E0= -.51814182E+03  d E =-.254117E-27  mag=    21.0000
  in kB      -8.20194    -8.26254    -8.04014     0.39297    -0.17333     3.66070
  largest force 17.6 meV/Å
point 15
DAV:  14    -0.518141881942E+03   -0.73822E-07   -0.17963E-06  8040   0.172E-02
   1 F= -.51814188E+03 E0= -.51814188E+03  d E =-.108518E-16  mag=    21.0000
  in kB      -8.27320    -8.33869    -7.97612     0.40053    -0.18443     3.67327
  largest force 7.4 meV/Å
point 16
DAV:  14    -0.518141881863E+03   -0.26605E-06   -0.20826E-06  7240   0.174E-02
   1 F= -.51814188E+03 E0= -.51814188E+03  d E =-.101230E-13  mag=    21.0000
  in kB      -8.32129    -8.37080    -7.85333     0.42706    -0.14760     3.70146
  largest force 14.6 meV/Å
point 17
DAV:  14    -0.518141835783E+03   -0.55005E-06   -0.28098E-06  7896   0.196E-02
   1 F= -.51814184E+03 E0= -.51814184E+03  d E =-.265981E-29  mag=    21.0000
  in kB      -8.21282    -8.27761    -7.82919     0.38056    -0.17764     3.65430
  largest force 14.1 meV/Å
point 18
DAV:  14    -0.518141821776E+03    0.16995E-06   -0.16658E-06  8464   0.183E-02
   1 F= -.51814182E+03 E0= -.51814182E+03  d E =-.609662E-26  mag=    21.0000
  in kB      -8.33063    -8.38836    -7.97132     0.39953    -0.13211     3.67449
  largest force 8.4 meV/Å
point 19
DAV:  14    -0.518141869251E+03    0.12835E-07   -0.14191E-06  7896   0.150E-02
   1 F= -.51814187E+03 E0= -.51814187E+03  d E =-.366412E-23  mag=    21.0000
  in kB      -8.29132    -8.38021    -7.94477     0.42736    -0.17447     3.68179
  largest force 11.1 meV/Å
point 20
DAV:  14    -0.518141889568E+03   -0.43239E-06   -0.17604E-06  7424   0.162E-02
   1 F= -.51814189E+03 E0= -.51814189E+03  d E =-.676766E-21  mag=    21.0000
  in kB      -8.39390    -8.36466    -7.84009     0.38807    -0.15053     3.67545
  largest force 11.7 meV/Å
point 21
DAV:  14    -0.518141826272E+03   -0.70853E-07   -0.18308E-06  7416   0.166E-02
   1 F= -.51814183E+03 E0= -.51814183E+03  d E =-.679593E-19  mag=    21.0000
  in kB      -8.35877    -8.40163    -7.87605     0.41817    -0.15963     3.68762
  largest force 13.0 meV/Å
point 22
DAV:  14    -0.518141827314E+03   -0.31279E-07   -0.29727E-07  6696   0.713E-03
   1 F= -.51814183E+03 E0= -.51814183E+03  d E =-.380187E-17  mag=    21.0000
  in kB      -8.34676    -8.39024    -7.86400     0.41750    -0.16032     3.68755
  largest force 6.3 meV/Å
```

The last point's cell, positions and forces are:

```
  volume of cell :      704.28
      direct lattice vectors                 reciprocal lattice vectors
     7.663957100  0.007998900 -0.053564900     0.130485541 -0.061732092 -0.008554139
     3.690093800  7.803731700 -0.027682000    -0.000283192  0.128201913 -0.021373994
     1.701626500  1.965944100 11.769251500     0.000593207  0.000020580  0.084877966

 POSITION                                       TOTAL-FORCE (eV/Angst)
 -----------------------------------------------------------------------------------
      7.90784      4.28863     10.88089        -0.001232     -0.000525      0.002089
      5.95748      6.40691     10.18773         0.000498     -0.001555     -0.001263
      2.48369      2.87110      6.62254        -0.001070     -0.004055      0.001101
      8.12149      2.52761      8.14515        -0.000130     -0.003902      0.000681
      9.93188      6.50125      2.70933        -0.001183      0.002455     -0.000460
      9.89136      4.45248      8.64248        -0.002054     -0.001344     -0.002232
      8.18892      2.45389      4.66941        -0.000569      0.001589      0.001685
      2.80007      4.47067      0.92396         0.002308     -0.000144      0.004813
      9.69466      6.02228      6.69217         0.000920      0.001491     -0.000743
      5.96159      2.41766      6.47368        -0.001877     -0.002478      0.000111
      4.21474      6.48182      0.92711         0.001783      0.000983      0.000172
      8.02710      8.35232     10.87743        -0.000742     -0.002229     -0.000772
      2.18526      2.45766     10.33180        -0.000807      0.003905      0.000484
      6.38113      8.60165      4.97013         0.001676      0.000739      0.000063
      8.03603      6.39546      8.57727        -0.000689     -0.002273     -0.001390
      4.41441      7.45261      3.78000         0.000146      0.000734     -0.001162
      9.80979      8.26437      8.37702        -0.000302     -0.000895      0.000824
      6.89156      7.43843      2.79341        -0.000317      0.000093     -0.001519
      6.69300      0.77057      1.09396        -0.000550      0.001024      0.001741
      5.97879      0.83321      4.22223         0.000288      0.001641      0.000469
      8.17002      6.62652      4.77069         0.000874     -0.000610     -0.000322
      8.12396      2.83119      0.69784        -0.000491     -0.000769      0.000105
      4.24208      4.43791     10.62707        -0.002284      0.004211      0.000946
      9.97541      6.39108     10.36539        -0.001681      0.000405     -0.000406
      9.88711      4.60945      4.45066         0.000506      0.000313     -0.000129
      4.12032      2.47521      8.48194        -0.001572      0.003720      0.002301
      8.14864      5.34141      1.25028         0.001515     -0.000842     -0.000309
      6.07846      4.48493      8.18440        -0.000353     -0.001210     -0.000967
      6.47813      2.85469      2.63518         0.001214      0.002033     -0.000082
      5.91852      4.29369      0.58278         0.001393     -0.000968     -0.001510
      6.67781      4.57107      4.91358        -0.000775      0.000921      0.001733
      4.35042      2.93507      4.40442        -0.000798      0.001263     -0.000542
      8.13147      7.57819      0.64851         0.001139     -0.000614     -0.003901
     11.66191      8.38242     10.64641         0.001560     -0.003012      0.000422
      6.21318      2.58051     10.08892         0.000224      0.001351     -0.001044
     11.17708      7.92438      6.08264        -0.000603      0.001076      0.000598
      4.03702      6.37987      8.32848        -0.001683      0.000058      0.001556
      2.31788      2.50827      2.69848        -0.003361     -0.004472      0.000451
      5.96131      8.46610      8.34910         0.003057     -0.001323      0.004579
      5.70214      5.42486      2.81981         0.001109     -0.000090     -0.001454
      2.03532      0.63374      0.82515         0.003051     -0.000225     -0.004828
      6.28460      6.62564      6.56629        -0.002062      0.005955     -0.000121
      4.40842      5.61150      5.24735         0.000561      0.000416     -0.000958
      4.48508      2.27991      1.09414         0.001050      0.000183      0.002718
      2.27536      2.50973      8.59479        -0.000566     -0.002407      0.002689
      9.88302      6.43199      8.61945        -0.000067     -0.001007     -0.000958
      6.30842      2.54723      0.80876         0.001017      0.000702      0.002365
      6.11865      2.54364      8.36145        -0.000781     -0.001295     -0.001574
      6.04275      6.41917      8.44766        -0.001793      0.000049     -0.001611
      2.44053      2.70961      4.72438        -0.000182      0.000915      0.000838
      6.27190      2.70723      4.60295         0.000389     -0.000168     -0.000800
     10.31799      6.73177      4.83264        -0.000207      0.001369     -0.000879
      6.33945      6.39964      1.00631         0.002467      0.000223     -0.001271
      2.48746      2.53624      0.73022         0.000537      0.000152     -0.000253
      6.13379      6.56858      4.52516         0.000836     -0.001040     -0.000533
      9.84480      6.51099      0.75215         0.000667     -0.000515     -0.001541
 -----------------------------------------------------------------------------------
    total drift:                               -0.011150      0.003030     -0.017449
```

Strain 6 is ε₆ = 1.5%.

```
point 1
DAV:  30    -0.518132103340E+03   -0.19482E-05   -0.32542E-06  9304   0.286E-02
   1 F= -.51813210E+03 E0= -.51813210E+03  d E =-.321158E-57  mag=    21.0000
  in kB      -7.97112    -8.27649    -8.91415    -6.28828    -0.24364    -0.21771
  largest force 138.3 meV/Å
point 2
DAV:  14    -0.518138863898E+03    0.49811E-07   -0.93061E-06 11832   0.297E-02
   1 F= -.51813886E+03 E0= -.51813886E+03  d E =-.184722E-15  mag=    21.0000
  in kB      -7.87570    -8.45373    -7.92314    -3.98288     0.14572    -0.35885
  largest force 13.5 meV/Å
point 3
DAV:  14    -0.518138690974E+03   -0.53042E-06   -0.61122E-06  9488   0.276E-02
   1 F= -.51813869E+03 E0= -.51813869E+03  d E =-.197415E-23  mag=    21.0000
  in kB      -7.85891    -8.34501    -8.02454    -4.04790     0.09103    -0.45129
  largest force 17.1 meV/Å
point 4
DAV:  13    -0.518139204841E+03    0.13300E-05   -0.42539E-06  9288   0.248E-02
   1 F= -.51813920E+03 E0= -.51813920E+03  d E =-.128710E-19  mag=    21.0000
  in kB      -7.89794    -8.45206    -8.00074    -4.12444     0.15018    -0.33663
  largest force 8.7 meV/Å
point 5
DAV:  14    -0.518139058288E+03   -0.68174E-06   -0.20337E-06  8144   0.186E-02
   1 F= -.51813906E+03 E0= -.51813906E+03  d E =-.496323E-17  mag=    21.0000
  in kB      -7.88311    -8.34020    -8.04008    -4.22007     0.09786    -0.38846
  largest force 15.1 meV/Å
point 6
DAV:  14    -0.518139270265E+03    0.37611E-06   -0.13410E-06  7336   0.141E-02
   1 F= -.51813927E+03 E0= -.51813927E+03  d E =-.129206E-15  mag=    21.0000
  in kB      -7.87028    -8.39892    -7.96123    -4.13271     0.12288    -0.37706
  largest force 8.3 meV/Å
point 7
DAV:  14    -0.518139223375E+03   -0.89909E-07   -0.11513E-06  7272   0.130E-02
   1 F= -.51813922E+03 E0= -.51813922E+03  d E =-.193838E-14  mag=    21.0000
  in kB      -7.83220    -8.38027    -7.97736    -4.16512     0.09201    -0.37756
  largest force 9.2 meV/Å
point 8
DAV:  38    -0.518139263748E+03   -0.18115E-05   -0.29853E-06  8760   0.235E-02
   1 F= -.51813926E+03 E0= -.51813926E+03  d E =-.255803E-23  mag=    21.0000
  in kB      -7.80324    -8.32769    -7.89253    -4.13100     0.12446    -0.37931
  largest force 4.2 meV/Å
point 9
DAV:  14    -0.518139269336E+03    0.30719E-06   -0.96385E-07  8088   0.116E-02
   1 F= -.51813927E+03 E0= -.51813927E+03  d E =-.164413E-19  mag=    21.0000
  in kB      -7.88371    -8.41055    -8.02485    -4.11846     0.12944    -0.36807
  largest force 17.3 meV/Å
point 10
DAV:  14    -0.518139270967E+03   -0.24244E-06   -0.15367E-06  7224   0.144E-02
   1 F= -.51813927E+03 E0= -.51813927E+03  d E =-.111984E-16  mag=    21.0000
  in kB      -7.87540    -8.41115    -8.03925    -4.13574     0.11496    -0.37417
  largest force 19.5 meV/Å
point 11
DAV:  14    -0.518139078833E+03   -0.33792E-06   -0.18687E-06  7656   0.169E-02
   1 F= -.51813908E+03 E0= -.51813908E+03  d E =-.147382E-14  mag=    21.0000
  in kB      -7.86068    -8.38992    -7.86635    -4.15320     0.16109    -0.36361
  largest force 19.2 meV/Å
point 12
DAV:  14    -0.518139275827E+03   -0.10487E-06   -0.13914E-06  7456   0.152E-02
   1 F= -.51813928E+03 E0= -.51813928E+03  d E =-.327020E-28  mag=    21.0000
  in kB      -7.88573    -8.40259    -7.94506    -4.11998     0.13430    -0.37896
  largest force 10.1 meV/Å
point 13
DAV:  38    -0.518139263747E+03   -0.18114E-05   -0.29853E-06  8760   0.235E-02
   1 F= -.51813926E+03 E0= -.51813926E+03  d E =-.255803E-23  mag=    21.0000
  in kB      -7.80324    -8.32769    -7.89253    -4.13100     0.12446    -0.37931
  largest force 4.2 meV/Å
point 14
DAV:  14    -0.518139269779E+03   -0.39712E-07   -0.35014E-07  8016   0.797E-03
   1 F= -.51813927E+03 E0= -.51813927E+03  d E =-.644606E-19  mag=    21.0000
  in kB      -7.87334    -8.39673    -7.96489    -4.13156     0.12450    -0.37867
  largest force 4.0 meV/Å
```

The last point's cell, positions and forces are:

```
  volume of cell :      704.28
      direct lattice vectors                 reciprocal lattice vectors
     7.664046500  0.065478800  0.003915000     0.131020057 -0.062714743 -0.009532781
     3.748621800  7.831407400 -0.000006300    -0.001084462  0.128210046 -0.021371870
     1.804741200  1.979369100 11.782676500    -0.000043534  0.000020907  0.084873516

 POSITION                                       TOTAL-FORCE (eV/Angst)
 -----------------------------------------------------------------------------------
      8.03634      4.34530     10.93883        -0.000258      0.001059     -0.001807
      6.07177      6.44523     10.23682         0.001041      0.000597     -0.000392
      2.55166      2.88356      6.64328         0.000783      0.000308     -0.000092
      8.20415      2.58671      8.21929        -0.000247     -0.000363     -0.000489
     10.00407      6.57644      2.78184         0.000796     -0.000843      0.000619
      9.97402      4.52704      8.72448         0.000895      0.001026      0.000873
      8.24142      2.51380      4.73007        -0.000604      0.000173      0.000408
      2.86199      4.48472      0.94554        -0.000216      0.000853     -0.002407
      9.79509      6.08936      6.76929        -0.000262     -0.000475      0.000093
      6.03482      2.48048      6.52349         0.000088     -0.000277      0.000541
      4.28218      6.50797      0.94581        -0.000720     -0.001039     -0.000496
      8.19651      8.41873     10.93687        -0.000499     -0.000863     -0.001081
      2.27643      2.46663     10.35617         0.000542     -0.000393     -0.000421
      6.46645      8.64651      5.01298         0.000060      0.000461      0.000037
      8.13796      6.48356      8.63097        -0.000661      0.000141      0.000621
      4.49505      7.49022      3.81125        -0.000597     -0.000589      0.000277
      9.92736      8.34481      8.46060         0.000371      0.000341     -0.000446
      6.97845      7.47605      2.84494         0.000436      0.000445     -0.000199
      6.70802      0.81447      1.13894         0.000048     -0.002054      0.000047
      6.01100      0.88372      4.27131         0.000139      0.000586      0.000635
      8.25114      6.69258      4.84512        -0.000516      0.000147     -0.000710
      8.15530      2.88386      0.75485         0.003861      0.000642      0.000149
      4.35369      4.47251     10.65876         0.000660      0.000683     -0.000397
     10.07889      6.46633     10.43909        -0.000145     -0.000518     -0.001050
      9.95406      4.68585      4.52755         0.000193     -0.000424      0.000002
      4.20143      2.51632      8.50927         0.000493     -0.000275      0.000380
      8.21608      5.39933      1.30850        -0.000357     -0.000308      0.000510
      6.18966      4.53568      8.23310        -0.000089      0.001214      0.001100
      6.51305      2.89756      2.68064        -0.000071      0.000053      0.001342
      5.96891      4.34198      0.62333        -0.000260      0.002683      0.000297
      6.75650      4.62260      4.94658        -0.000473     -0.000323     -0.000633
      4.40243      2.96679      4.44530        -0.000679     -0.000071      0.000359
      8.19978      7.63967      0.70577         0.000380     -0.001083     -0.000517
     11.81223      8.45439     10.73050         0.000228     -0.000033      0.000292
      6.29930      2.63848     10.14006        -0.000310      0.000022     -0.000541
     11.25156      8.00238      6.16356         0.000002      0.000977     -0.000639
      4.13982      6.39978      8.35923         0.001008     -0.000794      0.000321
      2.35958      2.52839      2.71698         0.000291      0.002132      0.000618
      6.10683      8.51216      8.40021         0.000291      0.000279     -0.000515
      5.77151      5.47276      2.85698         0.000315     -0.000800      0.000471
      2.04959      0.65241      0.85250        -0.000866     -0.000353      0.000861
      6.34945      6.66898      6.61061         0.000040     -0.000343     -0.000145
      4.48658      5.63942      5.26963         0.000031      0.000346      0.000534
      4.51894      2.31850      1.12773        -0.003905      0.000454     -0.000375
      2.35592      2.52929      8.61871         0.000632      0.000762      0.000681
      9.98364      6.51127      8.69482         0.000278      0.000331      0.000571
      6.34110      2.59314      0.85286         0.000387      0.000948      0.001320
      6.20000      2.59562      8.41249         0.001445     -0.000305      0.000544
      6.14437      6.46654      8.49588        -0.002030     -0.001531      0.000861
      2.49157      2.72914      4.74489         0.000029     -0.000382      0.001218
      6.32499      2.75679      4.64899         0.000544     -0.002305     -0.002301
     10.39694      6.80892      4.90839        -0.000172     -0.000501     -0.000852
      6.40821      6.44718      1.05204        -0.000545     -0.001322      0.000008
      2.52235      2.55291      0.74888        -0.000609     -0.000344      0.000167
      6.21390      6.61474      4.56940        -0.000375     -0.000001     -0.000360
      9.91518      6.58126      0.82401        -0.000840      0.001246      0.000108
 -----------------------------------------------------------------------------------
    total drift:                                0.006134      0.005599     -0.022102
```

Strain 6 reversed is ε₆ = −1.5%.

```
point 1
DAV:  30    -0.518133794794E+03   -0.16041E-05   -0.23257E-06  9192   0.215E-02
   1 F= -.51813379E+03 E0= -.51813379E+03  d E =-.202363E-54  mag=    21.0000
  in kB      -7.87077    -7.68976    -7.46201     6.29923     0.16909     0.26558
  largest force 147.9 meV/Å
point 2
DAV:  16    -0.518140722323E+03   -0.11848E-05   -0.35566E-06  8984   0.198E-02
   1 F= -.51814072E+03 E0= -.51814072E+03  d E =-.133740E-22  mag=    21.0000
  in kB      -8.06319    -7.71226    -8.40948     3.95990    -0.26812     0.45390
  largest force 14.4 meV/Å
point 3
DAV:  12    -0.518140941719E+03    0.24243E-05   -0.68777E-06 10288   0.327E-02
   1 F= -.51814094E+03 E0= -.51814094E+03  d E =-.346641E-18  mag=    21.0000
  in kB      -7.93010    -7.74991    -8.09381     4.00984    -0.18676     0.47754
  largest force 16.9 meV/Å
point 4
DAV:  11    -0.518141027001E+03   -0.55999E-06   -0.67310E-06 10120   0.299E-02
   1 F= -.51814103E+03 E0= -.51814103E+03  d E =-.730283E-16  mag=    21.0000
  in kB      -8.03650    -7.82089    -8.12044     4.06635    -0.25127     0.42598
  largest force 19.0 meV/Å
point 5
DAV:  14    -0.518140914431E+03    0.10132E-06   -0.11719E-06  8128   0.142E-02
   1 F= -.51814091E+03 E0= -.51814091E+03  d E =-.172194E-14  mag=    21.0000
  in kB      -8.06078    -7.81523    -8.24130     4.11615    -0.22106     0.41129
  largest force 14.0 meV/Å
point 6
DAV:  14    -0.518141048737E+03   -0.54705E-06   -0.15350E-06  7944   0.160E-02
   1 F= -.51814105E+03 E0= -.51814105E+03  d E =-.111387E-13  mag=    21.0000
  in kB      -8.03226    -7.83515    -8.24505     4.10926    -0.20433     0.45039
  largest force 10.0 meV/Å
point 7
DAV:  28    -0.518141066427E+03   -0.15193E-05   -0.21364E-05 15656   0.496E-02
   1 F= -.51814107E+03 E0= -.51814107E+03  d E =-.512206E-69  mag=    20.9999
  in kB      -8.00548    -7.79505    -8.20304     4.10808    -0.20252     0.44856
  largest force 10.6 meV/Å
point 8
DAV:  14    -0.518141053025E+03   -0.24887E-06   -0.15724E-06  8480   0.155E-02
   1 F= -.51814105E+03 E0= -.51814105E+03  d E =-.716217E-35  mag=    21.0000
  in kB      -8.08185    -7.87413    -8.35236     4.09940    -0.20840     0.45795
  largest force 13.6 meV/Å
point 9
DAV:  14    -0.518141044771E+03   -0.45187E-06   -0.13423E-06  7816   0.139E-02
   1 F= -.51814104E+03 E0= -.51814104E+03  d E =-.130200E-24  mag=    21.0000
  in kB      -8.09506    -7.92197    -8.32877     4.09037    -0.22597     0.45691
  largest force 12.8 meV/Å
point 10
DAV:  14    -0.518140930692E+03    0.82437E-08   -0.16207E-06  7888   0.159E-02
   1 F= -.51814093E+03 E0= -.51814093E+03  d E =-.363030E-18  mag=    21.0000
  in kB      -7.94748    -7.77090    -8.21882     4.07256    -0.20698     0.42585
  largest force 18.9 meV/Å
point 11
DAV:  14    -0.518141029780E+03   -0.13372E-06   -0.17866E-06  7800   0.180E-02
   1 F= -.51814103E+03 E0= -.51814103E+03  d E =-.454365E-12  mag=    21.0000
  in kB      -8.01575    -7.83509    -8.16669     4.13186    -0.18310     0.46927
  largest force 7.4 meV/Å
point 12
DAV:  14    -0.518140989621E+03   -0.36611E-06   -0.13952E-06  8184   0.156E-02
   1 F= -.51814099E+03 E0= -.51814099E+03  d E =-.438701E-21  mag=    21.0000
  in kB      -8.15619    -7.90120    -8.31029     4.07640    -0.22926     0.46177
  largest force 14.6 meV/Å
point 13
DAV:  14    -0.518141054317E+03    0.38031E-07   -0.13590E-06  7600   0.140E-02
   1 F= -.51814105E+03 E0= -.51814105E+03  d E =-.499230E-14  mag=    21.0000
  in kB      -7.99682    -7.86697    -8.24960     4.08520    -0.20948     0.45563
  largest force 8.9 meV/Å
point 14
DAV:  14    -0.518141019966E+03   -0.13137E-06   -0.21114E-06  7376   0.180E-02
   1 F= -.51814102E+03 E0= -.51814102E+03  d E =-.434680E-12  mag=    21.0000
  in kB      -8.15399    -7.87164    -8.23869     4.12356    -0.19964     0.45848
  largest force 18.7 meV/Å
point 15
DAV:  14    -0.518141002449E+03   -0.46309E-06   -0.21838E-06  8184   0.181E-02
   1 F= -.51814100E+03 E0= -.51814100E+03  d E =-.498488E-12  mag=    21.0000
  in kB      -8.01641    -7.79628    -8.30514     4.09048    -0.24850     0.44468
  largest force 11.7 meV/Å
point 16
DAV:  14    -0.518140945169E+03   -0.34743E-06   -0.16920E-06  8224   0.174E-02
   1 F= -.51814095E+03 E0= -.51814095E+03  d E =-.147237E-11  mag=    21.0000
  in kB      -8.08781    -7.92447    -8.23390     4.06655    -0.19666     0.46797
  largest force 19.8 meV/Å
point 17
DAV:  14    -0.518141058849E+03   -0.57997E-07   -0.17284E-06  7616   0.163E-02
   1 F= -.51814106E+03 E0= -.51814106E+03  d E =-.158893E-11  mag=    21.0000
  in kB      -8.06590    -7.87272    -8.25535     4.10663    -0.19931     0.44486
  largest force 11.2 meV/Å
point 18
DAV:  27    -0.518141045993E+03   -0.81785E-06   -0.91985E-06 11768   0.518E-02
   1 F= -.51814105E+03 E0= -.51814105E+03  d E =-.243659E-86  mag=    21.0000
  in kB      -7.99450    -7.79365    -8.12643     4.13143    -0.18261     0.46647
  largest force 8.2 meV/Å
point 19
DAV:  14    -0.518140996505E+03   -0.37005E-06   -0.23175E-06  8536   0.191E-02
   1 F= -.51814100E+03 E0= -.51814100E+03  d E =-.168509E-26  mag=    21.0000
  in kB      -8.07508    -7.84668    -8.52885     4.07524    -0.24383     0.43586
  largest force 12.7 meV/Å
point 20
DAV:  14    -0.518140993917E+03   -0.15817E-06   -0.16739E-06  8168   0.177E-02
   1 F= -.51814099E+03 E0= -.51814099E+03  d E =-.316480E-26  mag=    21.0000
  in kB      -8.01585    -7.90400    -8.42006     4.11094    -0.21660     0.46697
  largest force 9.8 meV/Å
point 21
DAV:  14    -0.518141031103E+03   -0.19298E-06   -0.10570E-06  7288   0.137E-02
   1 F= -.51814103E+03 E0= -.51814103E+03  d E =-.131298E-20  mag=    21.0000
  in kB      -8.04072    -7.85580    -8.19252     4.13188    -0.18402     0.46884
  largest force 9.2 meV/Å
point 22
DAV:  14    -0.518141031390E+03   -0.38272E-08   -0.19511E-07  6864   0.539E-03
   1 F= -.51814103E+03 E0= -.51814103E+03  d E =-.248863E-17  mag=    21.0000
  in kB      -8.03941    -7.85442    -8.19158     4.13281    -0.18324     0.46857
  largest force 8.8 meV/Å
```

The last point's cell, positions and forces are:

```
  volume of cell :      704.28
      direct lattice vectors                 reciprocal lattice vectors
     7.663926500 -0.049481000  0.003915000     0.130094023 -0.060756387 -0.009532781
     3.631565800  7.776056000 -0.000006300     0.000838675  0.128208203 -0.021371869
     1.775252000  1.952519100 11.782676500    -0.000043226  0.000020256  0.084873516

 POSITION                                       TOTAL-FORCE (eV/Angst)
 -----------------------------------------------------------------------------------
      7.97640      4.21015     10.94375         0.001238     -0.000884     -0.002629
      5.96870      6.36674     10.23786        -0.000170     -0.001964     -0.000971
      2.50504      2.85087      6.64055        -0.000633     -0.001921      0.000297
      8.15898      2.45109      8.22790        -0.000334     -0.001717      0.001412
      9.89399      6.42974      2.78429        -0.001198     -0.000172      0.000967
      9.91679      4.37656      8.71781         0.000356     -0.000172     -0.002465
      8.20134      2.40722      4.72794        -0.000497      0.000193      0.001188
      2.77314      4.45130      0.94912         0.000414      0.001273      0.000404
      9.69416      5.94065      6.76450        -0.001623     -0.001581      0.000898
      5.99988      2.37308      6.52024         0.000366     -0.002108      0.002244
      4.17945      6.45213      0.95505         0.000312     -0.000453      0.000319
      8.05343      8.28604     10.93864        -0.000366      0.000896     -0.001762
      2.24750      2.44096     10.35585         0.000480      0.001578     -0.001029
      6.33799      8.55409      5.01493        -0.000206      0.000451      0.001967
      8.04449      6.32329      8.64336         0.002141     -0.002871      0.000470
      4.39516      7.40835      3.79941        -0.000595     -0.000627      0.001123
      9.80966      8.19096      8.45378         0.000115      0.000039      0.000047
      6.88520      7.37679      2.84821        -0.001156      0.000363      0.000808
      6.70205      0.72264      1.15479         0.001442     -0.005007      0.001387
      6.01594      0.78930      4.26319         0.000672     -0.000273      0.001497
      8.15848      6.57254      4.84096         0.001931      0.000063      0.000569
      8.12357      2.76789      0.75574         0.006180      0.000731      0.000111
      4.28259      4.40595     10.65762        -0.000721      0.000912     -0.001318
      9.98393      6.31391     10.43533         0.000526     -0.000690     -0.001348
      9.90035      4.53713      4.51940         0.000118     -0.000065      0.000969
      4.15736      2.45983      8.49587        -0.001891     -0.001092     -0.000167
      8.11434      5.27719      1.31516         0.000434      0.000271     -0.001002
      6.10392      4.44088      8.23222         0.000269      0.000240     -0.002700
      6.47637      2.81702      2.67920         0.001436      0.001487      0.004130
      5.90487      4.23891      0.61764         0.000324      0.004283     -0.000957
      6.67020      4.52905      4.94619        -0.000219      0.000781      0.002294
      4.36560      2.89843      4.44375        -0.000582      0.000209      0.001464
      8.09871      7.50836      0.69608         0.001025     -0.000274     -0.001308
     11.68481      8.29227     10.73428         0.000674      0.000688     -0.000836
      6.23953      2.53918     10.13676         0.000610      0.001454     -0.001578
     11.15559      7.85700      6.15458         0.000375      0.000008      0.001750
      4.04718      6.36221      8.34968         0.000763     -0.000919     -0.001959
      2.32276      2.48797      2.71826        -0.000868     -0.000850      0.000504
      5.95316      8.42188      8.39860        -0.000270      0.000398      0.001378
      5.66231      5.37979      2.85958         0.001115     -0.001490     -0.000187
      2.06147      0.61034      0.85654         0.000581     -0.001608     -0.003753
      6.28997      6.58115      6.61758         0.002771      0.002449      0.000567
      4.40104      5.59365      5.30174        -0.000482      0.000195      0.001039
      4.47920      2.23712      1.12966        -0.006327      0.000269      0.000836
      2.31349      2.49312      8.61730        -0.002608      0.001926     -0.001387
      9.89102      6.35839      8.69072         0.001098      0.002519     -0.001519
      6.30626      2.49590      0.85631         0.000574     -0.003462      0.003661
      6.15598      2.49915      8.40886        -0.006998      0.003844      0.003800
      6.05195      6.37477      8.49641         0.003315      0.003880     -0.000966
      2.45325      2.69312      4.74322        -0.003508      0.000177     -0.002366
      6.28517      2.66042      4.64691        -0.000899      0.002653     -0.000628
     10.30456      6.65908      4.90491        -0.000897     -0.000375     -0.002129
      6.30781      6.34703      1.05322         0.000979     -0.004232     -0.002391
      2.48708      2.51639      0.74803         0.000415     -0.000142      0.000767
      6.11923      6.52286      4.57261        -0.000534     -0.000207     -0.000957
      9.81196      6.43534      0.82786         0.000533      0.000922     -0.000554
 -----------------------------------------------------------------------------------
    total drift:                               -0.019790      0.000380     -0.023223
```

### From the stresses to their changes

With a finite basis, VASP's normal stresses carry an offset, which its energies don't, and which falls as one over the volume. It can be read from any strain that changes the volume, provided that both its cells settled and stayed in the same state. Between the two signs, Simpson's rule gives the work per volume as (σ₊ + 4σ₀ + σ₋)·ε/3, and the excess of that over the rise in energy per volume, divided by the change in relative volume, is the offset.

| strain | work (MPa) | rise in energy (MPa) | change in relative volume | offset (GPa) |
| --- | --- | --- | --- | --- |
| 1 | 16.75 | -0.05 | 0.020 | 0.840 |
| 2 | 15.62 | -1.05 | 0.020 | 0.833 |
| 3 | 15.85 | -1.19 | 0.020 | 0.852 |

Their median, 0.840 GPa, times the unstrained volume over the cell's own, is taken off every normal stress from here on. The values span 0.019 GPa. That leaves the unstrained cell with a stress of -0.033 -0.027 -0.016 0.003 -0.001 -0.001 GPa.

Strain 1. Less the offset, the relaxed stress is 2.006 0.222 0.165 0.072 -0.021 -0.010 GPa, and the opposite strain's -1.889 -0.274 -0.277 -0.086 0.014 0.005. Half their difference is 1.948 0.248 0.221 0.079 -0.018 -0.008 GPa. From the first points, with the atoms clamped, it is 3.146 0.520 0.387 -0.015 0.032 0.003 GPa. The atoms relaxed away from where the strain put them. Taking half the difference between the two signs, the root mean square and the largest shift of each element are, in mÅ: F 54.5 and 123.3; Ti 8.2 and 8.5; Mn 20.6 and 30.2; Fe 14.4 and 17.5; Zr 11.7 and 13.1; Sn 12.6 and 18.7.

Strain 2. Less the offset, the relaxed stress is 0.201 1.966 0.102 0.034 -0.017 0.016 GPa, and the opposite strain's -0.278 -2.215 -0.159 -0.024 0.013 -0.020. Half their difference is 0.239 2.091 0.131 0.029 -0.015 0.018 GPa. From the first points, with the atoms clamped, it is 0.526 3.081 0.435 -0.025 0.035 0.018 GPa. The atoms relaxed away from where the strain put them. Taking half the difference between the two signs, the root mean square and the largest shift of each element are, in mÅ: F 17.7 and 32.6; Ti 7.2 and 8.6; Mn 10.7 and 16.5; Fe 4.7 and 5.3; Zr 4.0 and 5.0; Sn 5.1 and 7.3.

Strain 3. Less the offset, the relaxed stress is 0.160 0.095 0.613 -0.039 0.008 -0.006 GPa, and the opposite strain's -0.264 -0.159 -0.837 0.058 -0.015 0.010. Half their difference is 0.212 0.127 0.725 -0.048 0.011 -0.008 GPa. From the first points, with the atoms clamped, it is 0.390 0.432 3.889 0.026 0.011 0.048 GPa. The atoms relaxed away from where the strain put them. Taking half the difference between the two signs, the root mean square and the largest shift of each element are, in mÅ: F 29.8 and 68.6; Ti 23.2 and 24.9; Mn 32.9 and 35.7; Fe 5.8 and 8.0; Zr 13.7 and 19.2; Sn 28.4 and 39.4.

Strain 4. Less the offset, the relaxed stress is 0.075 0.014 -0.109 0.365 -0.017 -0.015 GPa, and the opposite strain's -0.159 -0.074 0.046 -0.349 0.012 0.017. Half their difference is 0.117 0.044 -0.078 0.357 -0.015 -0.016 GPa. From the first points, with the atoms clamped, it is -0.016 -0.031 0.045 0.606 0.011 0.021 GPa. The atoms relaxed away from where the strain put them. Taking half the difference between the two signs, the root mean square and the largest shift of each element are, in mÅ: F 17.6 and 36.9; Ti 10.3 and 10.4; Mn 10.6 and 12.2; Fe 3.2 and 3.7; Zr 6.9 and 9.3; Sn 10.1 and 12.6.

Strain 5. Less the offset, the relaxed stress is -0.070 -0.050 -0.018 -0.012 0.362 0.039 GPa, and the opposite strain's -0.006 -0.001 -0.054 0.016 -0.369 -0.042. Half their difference is -0.032 -0.024 0.018 -0.014 0.366 0.041 GPa. From the first points, with the atoms clamped, it is 0.057 0.061 0.024 0.011 0.579 0.024 GPa. The atoms relaxed away from where the strain put them. Taking half the difference between the two signs, the root mean square and the largest shift of each element are, in mÅ: F 12.5 and 22.4; Ti 8.4 and 9.8; Mn 7.6 and 8.5; Fe 3.8 and 4.5; Zr 8.0 and 9.4; Sn 9.1 and 11.2.

Strain 6. Less the offset, the relaxed stress is -0.053 -0.001 -0.044 -0.012 0.038 0.413 GPa, and the opposite strain's -0.037 -0.055 -0.021 0.018 -0.047 -0.413. Half their difference is -0.008 0.027 -0.011 -0.015 0.042 0.413 GPa. From the first points, with the atoms clamped, it is 0.005 0.029 0.073 0.021 0.024 0.629 GPa. The atoms relaxed away from where the strain put them. Taking half the difference between the two signs, the root mean square and the largest shift of each element are, in mÅ: F 10.0 and 20.6; Ti 3.0 and 3.4; Mn 3.0 and 3.9; Fe 1.5 and 1.5; Zr 4.5 and 5.4; Sn 2.7 and 3.6.

### Checks

The energies give a second estimate of each strain's stiffness, ε·Cε/|ε|², which owes nothing to the stresses. It can be much noisier, since the number of plane waves changes in steps with the cell, and so is only a check against gross errors. The sag is the work done on a cell, by the trapezoid rule, less its rise in energy, as a mean over the two signs. It is near zero if the response is linear, and large if the atoms or electrons fell into another state.

| strain | stiffness from the stresses (GPa) | from the energies (GPa) | mean sag (meV/atom) | largest shift of an atom (mÅ) | largest stress that the fit misses (GPa) |
| --- | --- | --- | --- | --- | --- |
| 1 | 194.8 | 190.4 | 0.017 | 134.0 | 0.004 |
| 2 | 209.1 | 209.9 | -0.003 | 37.7 | 0.004 |
| 3 | 72.5 | 72.5 | 0.000 | 74.2 | 0.004 |
| 4 | 23.8 | 22.4 | 0.013 | 41.2 | 0.002 |
| 5 | 24.4 | 24.0 | 0.003 | 24.0 | 0.002 |
| 6 | 27.5 | 28.2 | -0.005 | 22.1 | 0.001 |

To test the strain's size, strain 6 was repeated at half of it.

For ε₆ = 0.75%, the points were:

```
point 1
DAV:  30    -0.518148851875E+03    0.24361E-05   -0.23056E-06  9112   0.217E-02
   1 F= -.51814885E+03 E0= -.51814885E+03  d E =-.594122E-41  mag=    21.0000
  in kB      -8.08990    -8.26866    -8.62645    -3.13899    -0.13542    -0.10412
  largest force 70.9 meV/Å
point 2
DAV:  11    -0.518150556386E+03   -0.22189E-06   -0.24298E-05 16688   0.441E-02
   1 F= -.51815056E+03 E0= -.51815056E+03  d E =-.840158E-18  mag=    21.0000
  in kB      -7.66841    -8.04504    -7.83963    -1.97658     0.04384    -0.15674
  largest force 15.8 meV/Å
point 3
DAV:  11    -0.518149989336E+03   -0.16918E-05   -0.10538E-05 13184   0.347E-02
   1 F= -.51814999E+03 E0= -.51814999E+03  d E =-.322909E-26  mag=    21.0000
  in kB      -7.88674    -8.41112    -7.94332    -1.76590     0.05830    -0.13957
  largest force 33.4 meV/Å
point 4
DAV:  10    -0.518150537745E+03    0.24587E-05   -0.26284E-05 16824   0.376E-02
   1 F= -.51815054E+03 E0= -.51815054E+03  d E =-.336043E-20  mag=    21.0000
  in kB      -7.90817    -8.31283    -8.03162    -1.94138     0.05455    -0.15202
  largest force 19.8 meV/Å
point 5
DAV:  14    -0.518150115020E+03   -0.65233E-06   -0.12239E-06  7632   0.131E-02
   1 F= -.51815012E+03 E0= -.51815012E+03  d E =-.163492E-18  mag=    21.0000
  in kB      -7.88181    -8.29784    -7.87309    -1.91979     0.06457    -0.12209
  largest force 33.7 meV/Å
point 6
DAV:  32    -0.518150558311E+03    0.21035E-05   -0.23483E-06  8912   0.212E-02
   1 F= -.51815056E+03 E0= -.51815056E+03  d E =-.128860E-73  mag=    21.0000
  in kB      -7.97960    -8.35251    -8.14564    -1.97287     0.04389    -0.15916
  largest force 6.2 meV/Å
point 7
DAV:  14    -0.518150572567E+03   -0.90963E-06   -0.32967E-06  8288   0.214E-02
   1 F= -.51815057E+03 E0= -.51815057E+03  d E =-.615999E-43  mag=    21.0000
  in kB      -7.83476    -8.19099    -8.18108    -2.10459     0.01777    -0.19439
  largest force 18.0 meV/Å
point 8
DAV:  14    -0.518150623563E+03   -0.43617E-06   -0.30507E-06  7824   0.213E-02
   1 F= -.51815062E+03 E0= -.51815062E+03  d E =-.264388E-18  mag=    21.0000
  in kB      -7.91294    -8.26697    -8.08368    -2.04508     0.05439    -0.14012
  largest force 16.0 meV/Å
point 9
DAV:  14    -0.518150557537E+03    0.21181E-06   -0.14321E-06  7536   0.156E-02
   1 F= -.51815056E+03 E0= -.51815056E+03  d E =-.790772E-22  mag=    21.0000
  in kB      -7.89725    -8.27536    -8.11296    -2.00386     0.03110    -0.18527
  largest force 7.3 meV/Å
point 10
DAV:  14    -0.518150624194E+03   -0.75871E-06   -0.20917E-06  8056   0.180E-02
   1 F= -.51815062E+03 E0= -.51815062E+03  d E =-.846891E-16  mag=    21.0000
  in kB      -7.88380    -8.21522    -8.03201    -2.07661     0.02700    -0.18156
  largest force 7.6 meV/Å
point 11
DAV:  14    -0.518150638188E+03   -0.88003E-07   -0.17390E-06  7432   0.162E-02
   1 F= -.51815064E+03 E0= -.51815064E+03  d E =-.235622E-13  mag=    21.0000
  in kB      -7.86445    -8.24917    -8.09131    -2.07018     0.04361    -0.16498
  largest force 13.2 meV/Å
point 12
DAV:  14    -0.518150602380E+03   -0.10054E-06   -0.18492E-06  7392   0.175E-02
   1 F= -.51815060E+03 E0= -.51815060E+03  d E =-.362813E-12  mag=    21.0000
  in kB      -7.94147    -8.30768    -8.06824    -2.04702     0.03193    -0.17110
  largest force 10.2 meV/Å
point 13
DAV:  32    -0.518150558311E+03    0.21033E-05   -0.23483E-06  8912   0.212E-02
   1 F= -.51815056E+03 E0= -.51815056E+03  d E =-.128860E-73  mag=    21.0000
  in kB      -7.97960    -8.35251    -8.14564    -1.97287     0.04389    -0.15916
  largest force 6.2 meV/Å
point 14
DAV:  14    -0.518150572566E+03   -0.90947E-06   -0.32967E-06  8288   0.214E-02
   1 F= -.51815057E+03 E0= -.51815057E+03  d E =-.615999E-43  mag=    21.0000
  in kB      -7.83476    -8.19099    -8.18108    -2.10459     0.01777    -0.19439
  largest force 18.0 meV/Å
point 15
DAV:  14    -0.518150623573E+03   -0.42864E-06   -0.30443E-06  7824   0.212E-02
   1 F= -.51815062E+03 E0= -.51815062E+03  d E =-.264395E-18  mag=    21.0000
  in kB      -7.91297    -8.26699    -8.08368    -2.04508     0.05438    -0.14012
  largest force 16.0 meV/Å
point 16
DAV:  14    -0.518150557598E+03    0.21451E-06   -0.14351E-06  7536   0.156E-02
   1 F= -.51815056E+03 E0= -.51815056E+03  d E =-.791120E-22  mag=    21.0000
  in kB      -7.89725    -8.27537    -8.11277    -2.00388     0.03114    -0.18524
  largest force 7.3 meV/Å
point 17
DAV:  14    -0.518150624216E+03   -0.75183E-06   -0.20594E-06  8000   0.180E-02
   1 F= -.51815062E+03 E0= -.51815062E+03  d E =-.846565E-16  mag=    21.0000
  in kB      -7.88368    -8.21488    -8.03190    -2.07657     0.02720    -0.18154
  largest force 7.5 meV/Å
point 18
DAV:  14    -0.518150639326E+03   -0.75488E-07   -0.17119E-06  7448   0.161E-02
   1 F= -.51815064E+03 E0= -.51815064E+03  d E =-.236177E-13  mag=    21.0000
  in kB      -7.86440    -8.24850    -8.09271    -2.07031     0.04311    -0.16486
  largest force 13.2 meV/Å
point 19
DAV:  14    -0.518150603771E+03   -0.13751E-06   -0.19680E-06  7392   0.180E-02
   1 F= -.51815060E+03 E0= -.51815060E+03  d E =-.362182E-12  mag=    21.0000
  in kB      -7.94409    -8.30818    -8.07119    -2.04765     0.03156    -0.17155
  largest force 11.1 meV/Å
point 20
DAV:  32    -0.518150558311E+03    0.21036E-05   -0.23483E-06  8912   0.212E-02
   1 F= -.51815056E+03 E0= -.51815056E+03  d E =-.128860E-73  mag=    21.0000
  in kB      -7.97960    -8.35250    -8.14564    -1.97287     0.04389    -0.15916
  largest force 6.2 meV/Å
point 21
DAV:  14    -0.518150572566E+03   -0.90924E-06   -0.32967E-06  8288   0.214E-02
   1 F= -.51815057E+03 E0= -.51815057E+03  d E =-.616000E-43  mag=    21.0000
  in kB      -7.83476    -8.19099    -8.18108    -2.10459     0.01777    -0.19439
  largest force 18.0 meV/Å
point 22
DAV:  14    -0.518150551902E+03    0.32482E-06   -0.27906E-06  8128   0.199E-02
   1 F= -.51815055E+03 E0= -.51815055E+03  d E =-.400419E-18  mag=    21.0000
  in kB      -7.89639    -8.27539    -8.07702    -1.97274     0.04301    -0.15996
  largest force 16.7 meV/Å
point 23
DAV:  14    -0.518150554233E+03   -0.29082E-07   -0.41667E-07  7152   0.801E-03
   1 F= -.51815055E+03 E0= -.51815055E+03  d E =-.169903E-21  mag=    21.0000
  in kB      -7.93289    -8.31365    -8.11407    -1.97246     0.04274    -0.15922
  largest force 7.7 meV/Å
```

For ε₆ = −0.75%, the points were:

```
point 1
DAV:  30    -0.518149458841E+03    0.80351E-06   -0.26595E-06  9152   0.330E-02
   1 F= -.51814946E+03 E0= -.51814946E+03  d E =-.113352E-53  mag=    21.0000
  in kB      -8.02916    -7.96410    -7.88295     3.15056     0.06766     0.14056
  largest force 72.6 meV/Å
point 2
DAV:  14    -0.518151198529E+03   -0.96633E-06   -0.39101E-06  9200   0.218E-02
   1 F= -.51815120E+03 E0= -.51815120E+03  d E =-.204574E-13  mag=    21.0000
  in kB      -8.02484    -7.94184    -8.26536     1.98211    -0.16014     0.24553
  largest force 15.5 meV/Å
point 3
DAV:  12    -0.518150688916E+03    0.27352E-05   -0.21053E-05 15784   0.458E-02
   1 F= -.51815069E+03 E0= -.51815069E+03  d E =-.120876E-26  mag=    21.0000
  in kB      -7.92024    -7.74196    -8.11486     1.89698    -0.04433     0.27303
  largest force 25.6 meV/Å
point 4
DAV:  11    -0.518151274385E+03    0.77911E-06   -0.26838E-05 17368   0.449E-02
   1 F= -.51815127E+03 E0= -.51815127E+03  d E =-.817057E-23  mag=    21.0000
  in kB      -7.81209    -7.74862    -7.91012     2.10174    -0.12115     0.22041
  largest force 21.8 meV/Å
point 5
DAV:  14    -0.518151110165E+03    0.22076E-06   -0.15586E-06  8136   0.163E-02
   1 F= -.51815111E+03 E0= -.51815111E+03  d E =-.255727E-20  mag=    21.0000
  in kB      -7.99303    -7.94750    -8.17784     2.16511    -0.11453     0.22415
  largest force 16.2 meV/Å
point 6
DAV:  30    -0.518151192729E+03    0.86246E-06   -0.32811E-06  9784   0.352E-02
   1 F= -.51815119E+03 E0= -.51815119E+03  d E =-.130760E-39  mag=    21.0000
  in kB      -8.00293    -7.92398    -8.23681     1.97605    -0.15947     0.24642
  largest force 9.4 meV/Å
point 7
DAV:  14    -0.518151044290E+03   -0.99564E-07   -0.27286E-06  8832   0.186E-02
   1 F= -.51815104E+03 E0= -.51815104E+03  d E =-.142832E-30  mag=    21.0000
  in kB      -7.92604    -7.91432    -8.33704     2.11123    -0.12506     0.25737
  largest force 19.7 meV/Å
point 8
DAV:  14    -0.518151243041E+03   -0.38077E-06   -0.24568E-06  8168   0.183E-02
   1 F= -.51815124E+03 E0= -.51815124E+03  d E =-.263240E-21  mag=    21.0000
  in kB      -7.94411    -7.90817    -8.27537     2.04108    -0.19462     0.23392
  largest force 8.6 meV/Å
point 9
DAV:  14    -0.518151207708E+03   -0.36514E-06   -0.24063E-06  7712   0.194E-02
   1 F= -.51815121E+03 E0= -.51815121E+03  d E =-.705922E-19  mag=    21.0000
  in kB      -7.92635    -7.91605    -8.16224     2.02446    -0.10396     0.24254
  largest force 15.5 meV/Å
point 10
DAV:  14    -0.518151241305E+03   -0.20764E-06   -0.18428E-06  7328   0.164E-02
   1 F= -.51815124E+03 E0= -.51815124E+03  d E =-.137295E-16  mag=    21.0000
  in kB      -8.01680    -8.00856    -8.13771     2.06198    -0.11330     0.24898
  largest force 8.5 meV/Å
point 11
DAV:  14    -0.518151242455E+03   -0.33440E-06   -0.17906E-06  7472   0.168E-02
   1 F= -.51815124E+03 E0= -.51815124E+03  d E =-.879886E-15  mag=    21.0000
  in kB      -8.00390    -8.01689    -8.18851     2.04411    -0.13271     0.24693
  largest force 16.0 meV/Å
point 12
DAV:  30    -0.518151227512E+03    0.81900E-06   -0.30836E-06  9520   0.282E-02
   1 F= -.51815123E+03 E0= -.51815123E+03  d E =-.322669E-47  mag=    21.0000
  in kB      -7.98615    -7.98054    -8.09359     2.06146    -0.11439     0.25082
  largest force 6.3 meV/Å
point 13
DAV:  14    -0.518151280414E+03   -0.79250E-07   -0.18066E-06  8216   0.167E-02
   1 F= -.51815128E+03 E0= -.51815128E+03  d E =-.189477E-19  mag=    21.0000
  in kB      -7.98274    -7.97855    -8.29440     2.03722    -0.15086     0.23554
  largest force 14.3 meV/Å
point 14
DAV:  14    -0.518151222947E+03    0.85114E-07   -0.19501E-06  7816   0.179E-02
   1 F= -.51815122E+03 E0= -.51815122E+03  d E =-.651798E-25  mag=    21.0000
  in kB      -8.00524    -7.94664    -8.36552     2.05203    -0.15379     0.23000
  largest force 12.9 meV/Å
point 15
DAV:  14    -0.518151113337E+03   -0.55818E-06   -0.24356E-06  8016   0.177E-02
   1 F= -.51815111E+03 E0= -.51815111E+03  d E =-.269914E-17  mag=    21.0000
  in kB      -7.99209    -8.06248    -8.03832     2.08886    -0.09625     0.27546
  largest force 9.4 meV/Å
point 16
DAV:  14    -0.518151108677E+03   -0.13344E-06   -0.26067E-06  8288   0.194E-02
   1 F= -.51815111E+03 E0= -.51815111E+03  d E =-.119577E-13  mag=    21.0000
  in kB      -7.98332    -7.95261    -8.07900     2.02235    -0.12269     0.23231
  largest force 12.8 meV/Å
point 17
DAV:  14    -0.518151232005E+03    0.21385E-06   -0.20205E-06  7872   0.176E-02
   1 F= -.51815123E+03 E0= -.51815123E+03  d E =-.276291E-12  mag=    21.0000
  in kB      -7.96529    -8.00609    -8.10536     2.07074    -0.11769     0.25593
  largest force 7.4 meV/Å
point 18
DAV:  14    -0.518151282757E+03    0.48742E-07   -0.17287E-06  7232   0.155E-02
   1 F= -.51815128E+03 E0= -.51815128E+03  d E =-.120945E-11  mag=    21.0000
  in kB      -7.98323    -7.96536    -8.20613     2.04403    -0.14812     0.24361
  largest force 15.5 meV/Å
point 19
DAV:  14    -0.518151274315E+03   -0.39571E-06   -0.11480E-06  7152   0.130E-02
   1 F= -.51815127E+03 E0= -.51815127E+03  d E =-.164753E-11  mag=    21.0000
  in kB      -7.97062    -8.00743    -8.14607     2.05906    -0.13359     0.25116
  largest force 10.1 meV/Å
point 20
DAV:  14    -0.518151070332E+03   -0.39331E-06   -0.16553E-06  7656   0.161E-02
   1 F= -.51815107E+03 E0= -.51815107E+03  d E =-.139571E-11  mag=    21.0000
  in kB      -8.05562    -8.03706    -8.21639     2.08454    -0.07550     0.25859
  largest force 9.7 meV/Å
point 21
DAV:  14    -0.518151241396E+03    0.23852E-06   -0.15416E-06  7544   0.163E-02
   1 F= -.51815124E+03 E0= -.51815124E+03  d E =-.180713E-11  mag=    21.0000
  in kB      -8.01866    -8.01028    -8.13898     2.06120    -0.11318     0.24770
  largest force 4.9 meV/Å
point 22
DAV:  14    -0.518151242523E+03   -0.17462E-07   -0.24366E-07  6696   0.693E-03
   1 F= -.51815124E+03 E0= -.51815124E+03  d E =-.206398E-11  mag=    21.0000
  in kB      -8.01300    -8.00560    -8.13462     2.06114    -0.11386     0.24909
  largest force 4.1 meV/Å
```

Less the offset, the relaxed stress is -0.047 -0.009 -0.029 -0.004 0.016 0.197 GPa, and the opposite strain's -0.039 -0.040 -0.027 0.011 -0.025 -0.206. Half their difference is -0.004 0.015 -0.001 -0.008 0.020 0.202 GPa. Doubled, that is -0.008 0.031 -0.002 -0.016 0.041 0.403 GPa, against the whole strain's -0.008 0.027 -0.011 -0.015 0.042 0.413. The difference has a part of 0.0044 GPa that is common to the three normal stresses, and at most 0.0099 GPa besides. The first is read as noise in the pressure, which any strain would have, and over a normal strain of 1% it is 0.44 GPa in a constant. The second holds noise as well as any curvature, and over the whole strain's smallest component, 1.5%, it is 0.66 GPa.

### The tensor

A least-squares fit of a tensor with the crystal's symmetry to all these stresses has 15 to spare. It leaves at most 0.43 GPa unexplained in a constant, and a standard deviation of 0.26 GPa. With the atoms relaxed it is, in GPa:

```
   194.8     24.3     21.6      7.8     -2.0     -0.6
    24.3    209.1     12.9      3.0     -1.6      1.8
    21.6     12.9     72.5     -5.1      1.2     -0.8
     7.8      3.0     -5.1     23.8     -1.0     -1.1
    -2.0     -1.6      1.2     -1.0     24.4      2.8
    -0.6      1.8     -0.8     -1.1      2.8     27.5
```

With the atoms clamped it is:

```
   314.6     52.3     38.9     -1.2      3.6      0.3
    52.3    308.1     43.4     -2.2      3.9      1.9
    38.9     43.4    388.9      2.9      1.4      4.8
    -1.2     -2.2      2.9     40.4      0.7      1.4
     3.6      3.9      1.4      0.7     38.6      1.6
     0.3      1.9      4.8      1.4      1.6     42.0
```

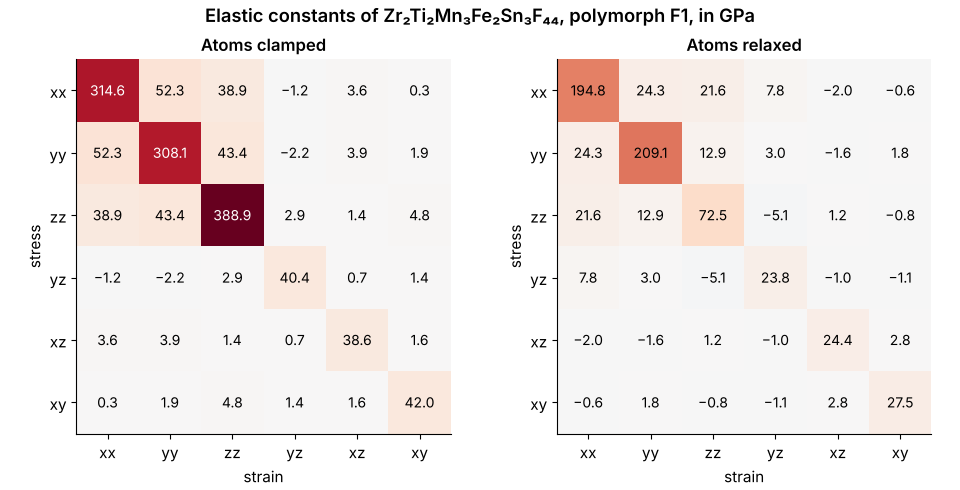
The elastic constants of polymorph F1 in GPa, with the atoms carried along by the strain (left) and after they relax (right). The atoms' own relaxation lowers the six diagonal constants by 32 to 81%.

The error bar of a constant is taken as the root of the summed squares of the fit's scatter and the change with the size of the strain, which is √(0.26² + 0.66²) = 0.71 GPa. A constant with an index of 1, 2 or 3 also has the noise in the pressure, which makes √(0.71² + 0.44²) = 0.83 GPa. It covers those alone, as far as the runs here test them. It leaves out the k-mesh, which wasn't tested, the cutoff, the Fourier grids, the limit on forces, the stress left in the unstrained cell, the functional's error and the effect of temperature.

A crystal is mechanically stable if every strain costs energy, which needs all six eigenvalues to be positive in Kelvin's form, where each shear's row and column is multiplied by √2. They are 43.2, 45.3, 58.6, 71.9, 177.6 and 231.3 GPa. It is mechanically stable, since the tensor's least eigenvalue is 43.2 GPa, for a strain in the proportions ε₁ = −0.08, ε₃ = 0.26, ε₄ = 1, ε₅ = −0.09, ε₆ = 0.25. This tests uniform strains only. The atoms relax within each strained cell's own size and symmetry, so an unstable vibration need not show.

In 4 of the 15 cells the relaxation stopped above the limit on forces, at up to 9 meV/Å.

### A polycrystal's moduli

The compliance is the tensor's inverse. In 1/TPa it is:

```
    5.47    -0.50    -1.70    -2.08     0.43    -0.01
   -0.50     4.90    -0.78    -0.61     0.34    -0.41
   -1.70    -0.78    14.73     3.79    -0.83     0.65
   -2.08    -0.61     3.79    43.69     1.14     1.65
    0.43     0.34    -0.83     1.14    41.65    -4.17
   -0.01    -0.41     0.65     1.65    -4.17    36.83
```

Voigt's bound gives every grain the same strain. With A = C₁₁ + C₂₂ + C₃₃ = 476.3, B = C₁₂ + C₁₃ + C₂₃ = 58.9 and D = C₄₄ + C₅₅ + C₆₆ = 75.7 GPa, the bulk modulus is (A + 2B)/9 = 66.0 GPa and the shear modulus (A − B + 3D)/15 = 43.0 GPa. Reuss's bound gives every grain the same stress. The same sums of the compliance are A′ = 25.11, B′ = -2.97 and D′ = 122.17 per TPa, so the bulk modulus is 1/(A′ + 2B′) = 52.2 GPa and the shear modulus 15/(4A′ − 4B′ + 3D′) = 31.3 GPa.

Hill's means of the two bounds are K = 59.1 GPa and G = 37.1 GPa. Young's modulus is then 9KG/(3K + G) = 92.1 GPa, and Poisson's ratio (3K − 2G)/(6K + 2G) = 0.240. The universal index of anisotropy comes from the ratios of the bounds, as 5 × 42.972/31.326 + 66.002/52.191 − 6 = 2.12, where an isotropic solid has 0. The bounds are so far apart that the means are only a rough guide.

Pugh's ratio K/G is 1.59. The larger it is, the more easily the crystal shears for its resistance to compression.

### How it depends on direction

Written with four indices, C_ijkl is the entry of Voigt's matrix, and S_ijkl is that of the compliance above, halved for each of its two pairs of indices that is a shear. Along a unit vector n, Young's modulus is 1/(S_ijkl n_i n_j n_k n_l), and the linear compressibility, by which a pressure shortens that direction, is S_ijkk n_i n_j. The shear modulus and Poisson's ratio also depend on a second direction at right angles, so the table has their ranges. The squares of the three sound speeds are the eigenvalues of C_ijkl n_j n_l over the density. The directions are those of the conventional cell.

| direction | Young's modulus (GPa) | linear compressibility (1/TPa) | shear modulus (GPa) | Poisson's ratio | sound speeds (km/s) |
| --- | --- | --- | --- | --- | --- |
| [1 0 0] | 182.7 | 3.28 | 22.7 to 29.1 | -0.02 to 0.42 | 2.35, 2.66, 6.88 |
| [0 1 0] | 117.0 | 3.65 | 22.6 to 45.6 | 0.07 to 0.50 | 2.36, 3.62, 6.63 |
| [0 0 1] | 61.8 | 12.00 | 24.8 to 26.3 | 0.11 to 0.15 | 2.54, 2.70, 4.13 |
| [1 1 0] | 93.4 | 3.49 | 23.1 to 69.6 | 0.10 to 0.57 | 2.37, 4.35, 6.04 |
| [1 −1 0] | 105.7 | 3.46 | 23.4 to 51.6 | 0.12 to 0.51 | 2.41, 3.81, 6.50 |
| [1 0 1] | 64.9 | 8.75 | 23.9 to 41.0 | 0.05 to 0.39 | 2.55, 3.22, 4.94 |
| [1 0 −1] | 60.1 | 10.47 | 24.0 to 37.8 | 0.04 to 0.33 | 2.57, 3.23, 4.40 |
| [0 1 1] | 55.8 | 8.63 | 30.6 to 46.8 | 0.17 to 0.35 | 2.83, 3.51, 4.97 |
| [0 1 −1] | 68.7 | 10.00 | 24.1 to 30.1 | 0.08 to 0.23 | 2.53, 3.26, 4.41 |
| [1 1 1] | 65.8 | 6.78 | 31.8 to 39.8 | 0.26 to 0.29 | 2.78, 3.83, 5.25 |
| [1 1 −1] | 59.8 | 7.82 | 30.7 to 45.2 | 0.17 to 0.37 | 3.03, 3.56, 4.77 |
| [1 −1 1] | 65.3 | 8.96 | 28.1 to 31.1 | 0.19 to 0.23 | 3.01, 3.34, 4.38 |
| [1 −1 −1] | 56.2 | 9.15 | 28.3 to 47.2 | 0.13 to 0.36 | 2.69, 3.27, 5.08 |

Over all directions, given as Cartesian unit vectors, Young's modulus runs from 53.0 GPa along (0.09, 0.51, 0.85) to 204.6 GPa along (0.01, 1.00, 0.02), and the linear compressibility runs from 3.24 per TPa along (0.95, -0.31, 0.02) to 12.29 per TPa along (0.00, 0.06, 1.00). The shear modulus runs from 21.8 to 88.4 GPa, and Poisson's ratio from -0.02 to 0.61.

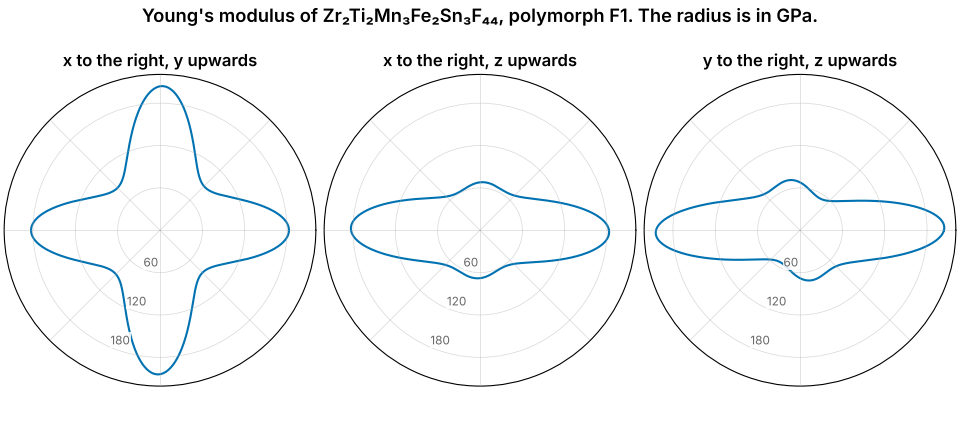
Young's modulus of polymorph F1 along each direction in the three Cartesian planes. An isotropic solid would give three equal circles. Over all directions, in these planes or not, it runs from 53.0 to 204.6 GPa.

### Sound and the Debye temperature

With the standard atomic masses, the cell's 1746.75 u in 704.32 Å³ make a density ρ of 4.118 g/cm³. In a polycrystal the longitudinal speed is √((K + 4G/3)/ρ) = 5.136 km/s and the transverse √(G/ρ) = 3.003 km/s. With these as v_l and v_t, Debye's mean speed is v = [(2/v_t³ + 1/v_l³)/3]^(−1/3) = 3.331 km/s. Averaging the single crystal's own 1/v³ over directions gives 3.165 km/s instead. With 56 atoms in the cell, Debye's wave number is k_D = (6π² N/V)^(1/3) = 1.6761 per Å, and the Debye temperature is ħ k_D v/k_B = 426 K. It governs the lattice's heat capacity at low temperatures, and ignores the optical branches.

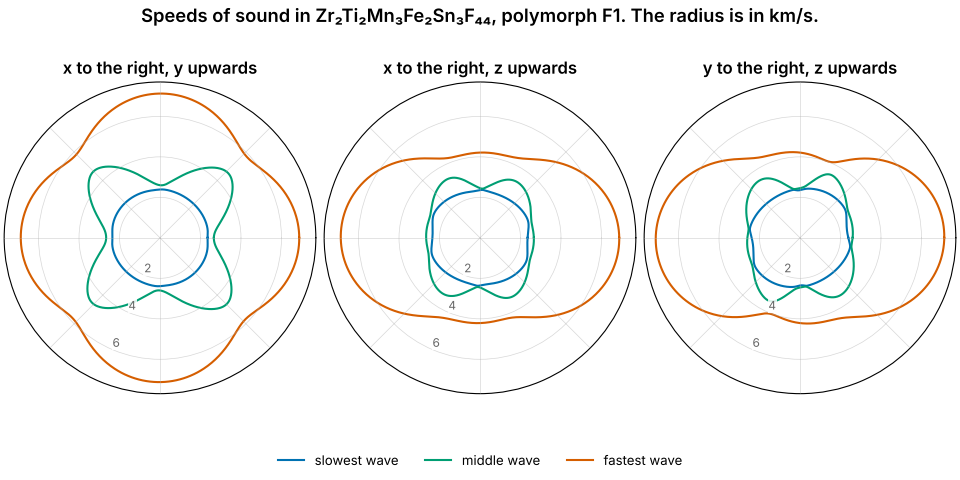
The phase speeds of the three sound waves of polymorph F1 along each direction in the three Cartesian planes. In these planes the slowest falls to 2.31 km/s, and the fastest reaches 7.13 km/s.

For error bars, the working above was repeated on 1,000 tensors. In each, every independent constant was shifted by a Gaussian draw with a standard deviation of 0.71 GPa. The noise in the pressure, 0.44 GPa, was drawn once for all the constants whose indices are both at most 3, and separately for each that has one such index. Half the range that holds the middle 68% of the results gives K = 59.1 ± 0.5 GPa, G = 37.1 ± 0.4 GPa, a Young's modulus of 92.1 ± 0.7 GPa, a Poisson's ratio of 0.240 ± 0.003, a longitudinal speed of 5.14 ± 0.02 km/s, a transverse speed of 3.00 ± 0.01 km/s and a Debye temperature of 426 ± 2 K. These leave out the uncertainty of Hill's mean itself, which the bounds put within ±6.9 GPa for K and ±5.8 GPa for G.

### Films

A film that is held to a substrate has an equal strain e in its plane and no stress on its faces. Its energy per volume is M e², where M is the plane's biaxial modulus, and its strain along the normal is proportional to e. The tensor gives these for the low-index planes:

| plane | biaxial modulus (GPa) | normal strain over e | energy at a misfit of 2% (meV/atom) |
| --- | --- | --- | --- |
| (1 0 0) | 100.3 | -0.62 | 3.1 |
| (0 1 0) | 151.5 | -0.22 | 4.8 |
| (0 0 1) | 214.0 | -0.52 | 6.7 |
| (1 1 0) | 94.0 | -0.73 | 3.0 |
| (1 0 1) | 97.1 | -0.83 | 3.0 |
| (1 0 −1) | 114.6 | -0.68 | 3.6 |
| (1 −1 0) | 87.2 | -0.74 | 2.7 |
| (0 1 1) | 136.0 | -0.56 | 4.3 |
| (0 1 −1) | 149.2 | -0.53 | 4.7 |
| (1 1 1) | 102.3 | -0.67 | 3.2 |
| (1 1 −1) | 101.7 | -0.87 | 3.2 |
| (1 −1 1) | 85.9 | -0.88 | 2.7 |
| (1 −1 −1) | 96.1 | -0.67 | 3.0 |

### How far to trust it

These are the constants of a perfect crystal at 0 K without vibrations. Warming usually softens a crystal, and pores soften a polycrystal much more. No error bar here covers the functional's own error. The cell has no centre of inversion, so a strain may polarise it. These constants are at zero electric field, and the sound speeds leave out the stiffening that such a polarisation would bring.

## Ideal strength of Zr2Ti2Mn3Fe2Sn3F44, polymorph F1

The ideal strength is the highest stress that a perfect crystal bears before it gives way. A real one fails at its flaws far sooner, but the ideal strength sets the limit, and shows which bonds go first and whether shear or tension is the easier way to fail.

This polymorph has several orderings, and the values are for one of them: F1-6, 56 atoms in P1, standing for 79% of the weight at 300 K.

The settings and the unstrained structure are those of the elastic constants: VASP with plane waves up to 600 eV and r²SCAN+rVV10 with a Hubbard U of 4 eV on Fe's d shell (fitted to half of HSE06's gap) and 4 eV on Mn's d shell (fitted to half of HSE06's gap), in a cell of 56 atoms with a 3×3×2 k-mesh. There is no spin–orbit coupling. The spins are parallel, since no other order had been established for this structure in a cell of this size. A load is applied in steps, each to the last one's relaxed cell. One strain is imposed, and the other five and the atoms relax until those stresses match the unstrained cell's, to forces under 10 meV/Å, or 20 after eight points. A relaxation starts from a guess in the open learned potential PET-OMat, where that stays near the start. That guess could break a bond too soon, so where the stress falls by over 3% straight after its highest, the step is done again without it. A load ends once its stress has fallen by about 2% from its highest, or after twelve steps, or at a step that doesn't settle. So only the first peak is found, which may be a slip or a change of structure rather than a fracture. The first pull is across the most widely spaced planes. The shear slides the most widely spaced planes along their shortest repeat, in one sense only. The cell keeps whatever symmetry the load leaves it, so a weaker way of failing that breaks that symmetry, or needs a larger cell, would be missed. The numbers of k-points and of points in the Fourier grids stay as they were, so along a stretch the k-mesh gets finer and the grids coarser.

For each point the listings have VASP's last cycle, its energy in eV and its stress, and then the largest force. The stress is in kbar, in the order xx, yy, zz, xy, yz, zx, and is positive in compression. In the tables it is multiplied by −0.1 and resolved on the load. It is the true stress, and the strain is the engineering one. Normal stresses first have the finite basis's offset taken off, which is 0.840 GPa, with tension positive, times the unstrained volume over the cell's own. The unstrained cell keeps a stress of -0.033 -0.027 -0.016 0.003 -0.001 -0.001 GPa, with tension positive and in the order xx, yy, zz, yz, xz, xy. Indices are the conventional cell's, and Cartesian directions refer to the frame that has x along a and y in the plane of a and b. The unstrained cell's last point was:

```
DAV:  14    -0.518154079881E+03   -0.37508E-07   -0.33828E-07  8200   0.769E-03
   1 F= -.51815408E+03 E0= -.51815408E+03  d E =-.744533E-28  mag=    21.0000
  in kB      -8.07069    -8.13409    -8.24549     0.00878    -0.03164     0.01175
```

Gaps are followed on the k-mesh alone, whose points are in the calculated cell's reciprocal vectors, so the true one may be smaller.

The levels, in eV, are:

```
on the mesh  k = 0.3333 0.0000 0.5000  spin 1  highest filled 0.2183  lowest empty 1.4529
on the mesh  k = 0.0000 0.3333 0.5000  spin 1  highest filled -0.0420  lowest empty 1.4364
```

The gap is 1.4364 − 0.2183 = 1.2181 eV.

### The pull across (0 0 1)

In Cartesian axes the pull is along (0.00, 0.00, 1.00). Each step adds a strain of 4% to the last cell.

Step 1:

```
point 1
DAV:  26    -0.516950206236E+03   -0.20968E-05   -0.75661E-06 11072   0.325E-02
   1 F= -.51695021E+03 E0= -.51695021E+03  d E =-.356156E-47  mag=    20.9999
  in kB     -21.05196   -22.48174  -136.89508    -1.50423    -0.75683    -0.48606
  largest force 1772.0 meV/Å
point 2
DAV:  18    -0.517742050790E+03   -0.78242E-06   -0.68745E-06 10768   0.348E-02
   1 F= -.51774205E+03 E0= -.51774205E+03  d E =-.207078E-14  mag=    21.0000
  in kB      -5.12129    -6.62894   -44.97456     0.67025     0.48786    -0.20712
  largest force 938.5 meV/Å
point 3
DAV:  25    -0.517533603127E+03    0.54102E-06   -0.11386E-05 12280   0.386E-02
   1 F= -.51753360E+03 E0= -.51752881E+03  d E =-.958732E-02  mag=    21.0000
  in kB      -5.72848    -3.77447   -13.29039     0.27874     0.68186     0.74816
  largest force 1294.6 meV/Å
point 4
DAV:  17    -0.517856988627E+03   -0.31688E-06   -0.24507E-05 18360   0.536E-02
   1 F= -.51785699E+03 E0= -.51785699E+03  d E =-.326042E-34  mag=    21.0000
  in kB      -8.22682    -9.08576   -51.20482     0.03515     0.22509     0.13196
  largest force 208.3 meV/Å
point 5
DAV:  17    -0.517946750010E+03    0.56662E-06   -0.33243E-06  9968   0.293E-02
   1 F= -.51794675E+03 E0= -.51794675E+03  d E =-.656412E-30  mag=    21.0000
  in kB      -7.65808    -7.90634   -37.61793     0.00253     0.20869    -0.09158
  largest force 123.1 meV/Å
point 6
DAV:  16    -0.517986416738E+03    0.23015E-05   -0.27201E-05 18168   0.497E-02
   1 F= -.51798642E+03 E0= -.51798642E+03  d E =-.205783E-23  mag=    21.0000
  in kB      -7.96997    -7.71885   -25.02588    -0.02910     0.12177    -0.10841
  largest force 105.5 meV/Å
point 7
DAV:  16    -0.518000033531E+03   -0.48016E-06   -0.10108E-05 13072   0.380E-02
   1 F= -.51800003E+03 E0= -.51800003E+03  d E =-.529945E-16  mag=    21.0000
  in kB      -9.44600    -8.14162   -21.36039     0.03300     0.08997     0.02044
  largest force 147.0 meV/Å
point 8
DAV:  16    -0.518007881001E+03   -0.13120E-05   -0.92755E-06 12064   0.299E-02
   1 F= -.51800788E+03 E0= -.51800788E+03  d E =-.324623E-14  mag=    21.0000
  in kB     -10.12982    -8.48697   -20.81846    -0.05484    -0.17461     0.05824
  largest force 135.1 meV/Å
point 9
DAV:  27    -0.518007866193E+03    0.15985E-05   -0.16052E-05 13736   0.426E-02
   1 F= -.51800787E+03 E0= -.51800787E+03  d E =-.615605E-21  mag=    21.0001
  in kB     -10.22950    -8.56698   -20.89622    -0.05666    -0.17088     0.05609
  largest force 138.0 meV/Å
point 10
DAV:  14    -0.518012833778E+03   -0.22186E-05   -0.21294E-05 16168   0.440E-02
   1 F= -.51801283E+03 E0= -.51801283E+03  d E =-.786861E-49  mag=    21.0000
  in kB      -8.05348    -7.83289   -20.83802     0.00248    -0.03157     0.00480
  largest force 56.6 meV/Å
point 11
DAV:  15    -0.518012825844E+03   -0.82277E-06   -0.83381E-06 11136   0.253E-02
   1 F= -.51801283E+03 E0= -.51801283E+03  d E =-.142035E-29  mag=    21.0000
  in kB      -7.26275    -7.70745   -20.11829     0.05113     0.02114     0.02199
  largest force 43.9 meV/Å
point 12
DAV:  12    -0.518013554949E+03    0.78508E-08   -0.85186E-06 11728   0.396E-02
   1 F= -.51801355E+03 E0= -.51801355E+03  d E =-.257668E-24  mag=    21.0000
  in kB      -7.60899    -7.61189   -20.11059     0.00217    -0.05397     0.00719
  largest force 23.9 meV/Å
point 13
DAV:  11    -0.518013473584E+03   -0.11600E-05   -0.13301E-05 13616   0.389E-02
   1 F= -.51801347E+03 E0= -.51801347E+03  d E =-.170433E-20  mag=    21.0000
  in kB      -7.96383    -7.96068   -20.34207    -0.01284    -0.02481     0.02532
  largest force 23.7 meV/Å
point 14
DAV:  10    -0.518013504124E+03   -0.17304E-05   -0.14449E-05 13104   0.304E-02
   1 F= -.51801350E+03 E0= -.51801350E+03  d E =-.123576E-17  mag=    21.0000
  in kB      -7.88636    -7.99061   -20.32131     0.01664    -0.02549     0.01967
  largest force 32.7 meV/Å
point 15
DAV:  32    -0.518013489320E+03    0.25254E-06   -0.28035E-06  8936   0.216E-02
   1 F= -.51801349E+03 E0= -.51801349E+03  d E =-.771546E-17  mag=    21.0000
  in kB      -8.03238    -8.01155   -20.40448    -0.00773    -0.02420     0.02573
  largest force 17.9 meV/Å
```

The last point's cell, positions and forces are:

```
  volume of cell :      726.82
      direct lattice vectors                 reciprocal lattice vectors
     7.619463700  0.007105200 -0.012708500     0.131286073 -0.061800520 -0.008626947
     3.667766900  7.788317600  0.023720500    -0.000155009  0.128534618 -0.021074317
     1.752559600  2.011916100 12.258010800     0.000136411 -0.000312799  0.081611142

 POSITION                                       TOTAL-FORCE (eV/Angst)
 -----------------------------------------------------------------------------------
      7.71725      4.23108     11.67013         0.000422     -0.001740     -0.005727
      5.97090      6.44193     10.41956        -0.001150     -0.003783     -0.002672
      2.67300      2.87849      6.85264        -0.000498     -0.001697      0.004788
      8.16263      2.57089      8.24687         0.003939      0.000562      0.003452
      9.85250      6.49342      2.95923         0.000020      0.000685      0.001035
      9.90996      4.47455      8.92575        -0.002107     -0.003096     -0.001600
      8.16872      2.48100      5.04187         0.001551      0.001466      0.001889
      2.78421      4.47180      1.16410         0.000663      0.001006      0.001271
      9.67520      6.04200      6.96821        -0.000777     -0.000013      0.001574
      5.87379      2.45236      6.70591        -0.001146     -0.001573      0.002796
      4.17734      6.48036      1.11837         0.000123      0.000226     -0.000339
      8.01950      8.38496     11.56469        -0.001682     -0.000394     -0.001427
      2.07480      2.47631     10.54798         0.002874      0.001651     -0.017603
      6.37094      8.60452      5.18796         0.001541      0.001539      0.002044
      8.04011      6.43318      8.84550        -0.001799     -0.000905      0.001294
      4.40343      7.46679      3.99007        -0.000354      0.000982      0.001432
      9.83085      8.28316      8.67726        -0.001735      0.000080      0.001267
      6.90133      7.42400      2.99696        -0.000254     -0.000124      0.000381
      6.65547      0.77676      1.37870         0.000249     -0.007303     -0.002833
      5.97212      0.86730      4.42022         0.000286     -0.000329      0.001547
      8.14672      6.65220      5.02596         0.002040     -0.000490      0.000902
      8.05099      2.83825      0.74570         0.010256      0.002507      0.002335
      4.44983      4.46241     11.38094         0.000734      0.002634      0.000664
      9.96766      6.38524     10.65170         0.001289      0.000663     -0.006968
      9.83966      4.62481      4.72661         0.001196     -0.000158      0.001480
      4.16518      2.51185      8.88529        -0.004843      0.001064     -0.002072
      8.08475      5.34749      1.44074         0.000072      0.000624      0.000327
      6.10118      4.49138      8.43951         0.000163     -0.001454     -0.000592
      6.58938      2.90408      2.86874        -0.002772     -0.000411      0.006061
      5.84264      4.28455      0.78249        -0.002638      0.010536     -0.001136
      6.67077      4.59542      5.11948        -0.000134      0.000365      0.003624
      4.35155      2.96055      4.53829        -0.001058      0.000579      0.001872
      8.06713      7.60432      0.77708        -0.000522     -0.000837     -0.004761
     11.63929      8.33808     11.39467         0.001306     -0.001801     -0.000791
      6.41356      2.56725     10.30741         0.002233      0.001136     -0.010578
     11.13132      7.94158      6.34228        -0.001082     -0.000584      0.001682
      4.07373      6.39956      8.55698        -0.001713      0.000482      0.000942
      2.17391      2.52180      2.93029         0.000980     -0.000923      0.003966
      5.99807      8.48388      8.59859         0.001123      0.000522      0.002698
      5.66257      5.44006      3.02541        -0.000523      0.000450      0.000511
      1.97119      0.64501      1.02064        -0.000357     -0.001508     -0.001634
      6.27153      6.63030      6.79237         0.001074      0.003798      0.003226
      4.40456      5.62211      5.46166        -0.000077      0.000734      0.003028
      4.44914      2.29356      1.51931        -0.007566     -0.002609     -0.004276
      2.31914      2.53284      8.82797        -0.001962     -0.000201      0.008822
      9.88365      6.44432      8.91323        -0.002516     -0.003213      0.002721
      6.24761      2.54728      1.06880         0.005493      0.002920      0.001791
      6.16534      2.55769      8.59416         0.000550     -0.000415      0.003504
      6.06309      6.43348      8.68484        -0.003001     -0.003638     -0.000898
      2.46086      2.73381      4.96295         0.003291      0.000764     -0.002360
      6.26213      2.72870      4.83744        -0.000863      0.000251     -0.001115
     10.27374      6.74484      5.09546        -0.000409      0.000877     -0.002279
      6.28365      6.40529      1.19982        -0.000285     -0.003952      0.002264
      2.46631      2.54280      0.98025        -0.000980      0.000188     -0.001936
      6.12017      6.58010      4.73852         0.000466     -0.000628     -0.001651
      9.77026      6.52546      0.99857         0.000867      0.004486     -0.001943
 -----------------------------------------------------------------------------------
    total drift:                                0.003546      0.014966      0.004470
```

The levels, in eV, are:

```
on the mesh  k = 0.3333 0.0000 0.0000  spin 1  highest filled -0.0260  lowest empty 1.1723
on the mesh  k = 0.0000 0.3333 0.5000  spin 1  highest filled -0.2635  lowest empty 1.1642
```

The gap is 1.1642 − (-0.0260) = 1.1902 eV.

Step 2:

```
point 1
DAV:  26    -0.516634424768E+03   -0.20206E-05   -0.82341E-06 11344   0.363E-02
   1 F= -.51663442E+03 E0= -.51663442E+03  d E =-.924496E-80  mag=    20.9999
  in kB     -21.27764   -21.97931  -139.93685    -1.72214    -1.54043    -0.41845
  largest force 1836.5 meV/Å
point 2
DAV:  18    -0.517519829856E+03    0.20776E-05   -0.99313E-06 12248   0.357E-02
   1 F= -.51751983E+03 E0= -.51751983E+03  d E =-.453162E-22  mag=    21.0000
  in kB      -5.41141    -6.15174   -48.29492     0.35725     0.21733    -0.30446
  largest force 593.2 meV/Å
point 3
DAV:  23    -0.517475133030E+03   -0.12166E-05   -0.94702E-06 12176   0.430E-02
   1 F= -.51747513E+03 E0= -.51747159E+03  d E =-.708660E-02  mag=    21.0000
  in kB      -5.25179    -3.32117   -15.05648     0.60161     0.39836     1.26576
  largest force 1092.0 meV/Å
point 4
DAV:  19    -0.517747059489E+03   -0.58120E-06   -0.17445E-05 13608   0.269E-02
   1 F= -.51774706E+03 E0= -.51774706E+03  d E =-.156373E-83  mag=    21.0000
  in kB      -8.82188    -9.04676   -20.48331    -0.22562     0.03792     0.36717
  largest force 358.8 meV/Å
point 5
DAV:  30    -0.517747058802E+03    0.56763E-06   -0.34044E-06  9432   0.257E-02
   1 F= -.51774706E+03 E0= -.51774706E+03  d E =-.482819E-39  mag=    21.0000
  in kB      -8.89180    -9.10667   -20.52544    -0.22794     0.03660     0.36680
  largest force 357.6 meV/Å
point 6
DAV:  16    -0.517784719665E+03   -0.11596E-06   -0.10884E-05 13120   0.357E-02
   1 F= -.51778472E+03 E0= -.51778472E+03  d E =-.840659E-29  mag=    21.0000
  in kB      -8.44480    -8.21697   -21.21365    -0.27261    -0.22946    -0.07030
  largest force 91.8 meV/Å
point 7
DAV:  15    -0.517787739441E+03   -0.12815E-05   -0.64426E-06 10976   0.302E-02
   1 F= -.51778774E+03 E0= -.51778774E+03  d E =-.254396E-16  mag=    21.0000
  in kB      -7.23165    -7.30018   -18.45073     0.10080     0.03633     0.03768
  largest force 90.7 meV/Å
point 8
DAV:  13    -0.517790066301E+03   -0.21526E-05   -0.11256E-05 13272   0.323E-02
   1 F= -.51779007E+03 E0= -.51779007E+03  d E =-.218786E-13  mag=    21.0000
  in kB      -7.43053    -7.55261   -19.38800     0.00903    -0.06798     0.03761
  largest force 16.2 meV/Å
point 9
DAV:  11    -0.517790098827E+03    0.35507E-08   -0.21037E-05 15368   0.426E-02
   1 F= -.51779010E+03 E0= -.51779010E+03  d E =-.100386E-10  mag=    21.0000
  in kB      -7.36692    -7.33713   -19.54256     0.00042    -0.02384     0.00949
  largest force 21.2 meV/Å
point 10
DAV:  11    -0.517790297276E+03   -0.13000E-05   -0.90128E-06 11440   0.318E-02
   1 F= -.51779030E+03 E0= -.51779030E+03  d E =-.315519E-85  mag=    21.0000
  in kB      -7.62828    -7.70776   -19.64185     0.00386    -0.03719     0.02524
  largest force 19.8 meV/Å
```

The last point's cell, positions and forces are:

```
  volume of cell :      751.87
      direct lattice vectors                 reciprocal lattice vectors
     7.590867301 -0.012619165 -0.032661705     0.131600532 -0.061559904 -0.007990662
     3.633755267  7.766631446  0.011392966     0.000127085  0.128726120 -0.020198963
     1.708279537  1.997842374 12.742812190     0.000337198 -0.000272877  0.078473191

 POSITION                                       TOTAL-FORCE (eV/Angst)
 -----------------------------------------------------------------------------------
      7.56371      4.11263     12.36979         0.000591      0.000057      0.000539
      5.80076      6.38379     10.55322        -0.000931      0.001629     -0.000988
      2.71219      2.87050      7.03690         0.000145      0.000247     -0.001117
      8.13182      2.52922      8.32612        -0.000124     -0.000292     -0.000582
      9.77013      6.46060      3.13525        -0.000205     -0.001648      0.000619
      9.83597      4.44166      9.08210         0.000594      0.000451     -0.002027
      8.11959      2.46080      5.25371        -0.000515      0.000770     -0.000971
      2.74275      4.46149      1.44947         0.000025      0.001213     -0.000259
      9.52692      6.04689      7.13005        -0.000171      0.000977     -0.001171
      5.79076      2.41130      6.88432         0.000055      0.000285      0.000121
      4.13324      6.45842      1.31404         0.000805      0.000785     -0.000532
      7.92244      8.29264     12.21268        -0.000401      0.000870     -0.000358
      1.94868      2.43276     10.69683         0.001559      0.000668     -0.004693
      6.31454      8.57269      5.36114        -0.000019      0.000199      0.000107
      7.98108      6.40531      9.12122        -0.000534      0.000626     -0.000586
      4.34035      7.43931      4.16600        -0.000170      0.000022      0.000667
      9.77212      8.25524      8.86168        -0.000676      0.000037     -0.001378
      6.79813      7.42981      3.13601        -0.000270      0.001022      0.001780
      6.62889      0.74589      1.59465         0.000117      0.001574      0.001230
      5.92427      0.85291      4.59202        -0.000089     -0.000244     -0.000205
      8.07471      6.61086      5.12729         0.000283      0.000601     -0.000270
      7.99399      2.80792      0.86367        -0.002071      0.000406      0.000944
      4.50380      4.56498     12.10083        -0.000244      0.000215     -0.000253
     10.03829      6.36333     10.80272        -0.000283      0.001457     -0.002817
      9.77609      4.59041      4.89776         0.000229      0.000065      0.000814
      4.13944      2.52000      9.14566        -0.001300      0.000632     -0.000705
      8.01158      5.30971      1.61743         0.000346      0.001110     -0.000603
      6.07306      4.46239      8.56852        -0.000046     -0.001173     -0.002166
      6.58559      2.88908      3.04772         0.000726      0.001313     -0.001052
      5.77183      4.23491      0.95366        -0.000679      0.000682     -0.001327
      6.60569      4.56795      5.30765        -0.000333      0.000090     -0.001050
      4.31339      2.95379      4.68643         0.000164      0.000228      0.000594
      8.00468      7.56575      0.91702        -0.000022      0.000258      0.000098
     11.53939      8.27180     12.06454         0.000065     -0.000383     -0.001070
      6.49264      2.59653     10.46447        -0.001102      0.000553     -0.002953
     11.04871      7.91497      6.50331         0.000831      0.000111     -0.000377
      4.01936      6.35543      8.62171        -0.000634      0.001444     -0.001866
      2.09551      2.46252      3.13095         0.001643      0.002100     -0.000503
      5.96950      8.44704      8.74781         0.000528     -0.000210      0.000427
      5.62089      5.40656      3.20269        -0.000502      0.000395      0.000550
      1.95022      0.63845      1.11065         0.000203      0.000369     -0.001845
      6.28137      6.60556      6.95143         0.000476      0.001174      0.000024
      4.35459      5.61606      5.66691        -0.000572      0.000684     -0.000065
      4.41417      2.25456      1.77600         0.001484      0.001211     -0.001168
      2.29296      2.51717      9.00031         0.005945     -0.002085      0.011046
      9.82683      6.40883      9.08153         0.007934     -0.002234      0.002118
      6.19574      2.50506      1.26186        -0.007080     -0.001009      0.007614
      6.14497      2.54045      8.76589         0.004956     -0.000599      0.019154
      6.00431      6.39864      8.83142         0.005931     -0.001242     -0.001422
      2.43712      2.72214      5.15592        -0.008204     -0.010176      0.001007
      6.21703      2.70741      5.02108        -0.004947     -0.010706      0.003102
     10.19027      6.71197      5.26607        -0.002681     -0.002681     -0.003051
      6.22219      6.37172      1.35904        -0.001778      0.004315     -0.006842
      2.43911      2.53493      1.19455         0.000547      0.003119     -0.002387
      6.05679      6.55470      4.90128         0.000183      0.001074     -0.001543
      9.69780      6.48300      1.17871         0.000217     -0.000355     -0.002355
 -----------------------------------------------------------------------------------
    total drift:                               -0.001310     -0.023890      0.016487
```

The levels, in eV, are:

```
on the mesh  k = 0.3333 0.0000 0.0000  spin 1  highest filled -0.3431  lowest empty 0.8475
on the mesh  k = -0.3333 0.3333 0.5000  spin 1  highest filled -0.3589  lowest empty 0.8421
```

The gap is 0.8421 − (-0.3431) = 1.1852 eV.

The table follows the longest of each kind of bond that the unstrained crystal has, which are the contacts within 1.2 times an atom's nearest distance and under 1 Å longer than the sum of the covalent radii, or else under 1.1 times that sum, counting only a cation's distances to anions. Together, the steps are:

| strain (%) | stress (GPa) | energy (meV/atom) | volume (Å³/atom) | space group | gap on the mesh (eV) | cell's moment (μB) | largest atom's moment (μB) | longest Fe–F (Å) | longest Mn–F (Å) | longest Sn–F (Å) | longest Ti–F (Å) | longest Zr–F (Å) |
| --- | --- | --- | --- | --- | --- | --- | --- | --- | --- | --- | --- | --- |
| 0.00 | -0.016 | 0.00 | 12.577 | P1 | 1.218 | 21.00 | 4.17 | 2.041 | 2.083 | 2.155 | 2.017 | 2.198 |
| 4.00 | 1.226 | 2.51 | 12.979 | P1 | 1.190 | 21.00 | 4.17 | 2.064 | 2.064 | 2.151 | 2.036 | 2.206 |
| 8.16 | 1.177 | 6.50 | 13.426 | P1 | 1.185 | 21.00 | 4.17 | 2.070 | 2.054 | 2.150 | 2.039 | 2.221 |

In the relaxed steps the other five stresses stay within 0.022 GPa of the unstrained cell's. The first step's rise in stress over its strain is 31.0 GPa, where the elastic tensor, calculated separately, gives 67.9 for a very small one. The work of a step is the mean of stress times volume at its two ends, times its logarithmic strain, summed over the components. Up to step 1 that comes to 1.9 meV per atom, against a rise in energy of 2.5.

The highest stress is 1.23 GPa, at step 1, so the peak lies at a strain between 0.0 and 8.2%. If the curve bends downwards, no step rises by more than the one before it, so the peak is at most 2 × 1.226 − (-0.016) = 2.47 GPa. The strength is then 1.23 to 2.47 GPa. At step 2 the bond that has stretched most in proportion, which need not be the longest, is Mn–F, from 2.00 Å at rest to 2.04.

### The shear on (0 0 −1) along [1 0 0]

In Cartesian axes the plane's normal is (0.00, 0.00, -1.00), and the side that it faces slides along (1.00, 0.00, 0.00). Each step adds a strain of 5.3% to the last cell.

Step 1:

```
point 1
DAV:  27    -0.517911716558E+03    0.88367E-06   -0.80034E-06 11432   0.485E-02
   1 F= -.51791172E+03 E0= -.51791172E+03  d E =-.675959E-71  mag=    21.0000
  in kB      -5.95871    -6.32193    -9.58099     1.00235     0.21791    20.84853
  largest force 547.8 meV/Å
point 2
DAV:  16    -0.517998445108E+03    0.71470E-06   -0.16019E-05 14336   0.432E-02
   1 F= -.51799845E+03 E0= -.51799845E+03  d E =-.187717E-40  mag=    21.0000
  in kB      -8.18304    -8.57095    -8.35162    -0.21974     0.11106    12.02141
  largest force 194.1 meV/Å
point 3
DAV:  14    -0.518000568106E+03   -0.25722E-05   -0.23165E-05 16368   0.516E-02
   1 F= -.51800057E+03 E0= -.51800057E+03  d E =-.553064E-13  mag=    21.0000
  in kB      -8.89442    -8.07950    -8.41888     0.05170     0.31310    12.15885
  largest force 220.3 meV/Å
point 4
DAV:  31    -0.518000576081E+03    0.23332E-05   -0.52289E-06  9344   0.267E-02
   1 F= -.51800058E+03 E0= -.51800058E+03  d E =-.373080E-34  mag=    21.0000
  in kB      -8.85285    -8.04021    -8.35383     0.05123     0.31460    12.16122
  largest force 220.6 meV/Å
point 5
DAV:  17    -0.517953148686E+03   -0.26772E-05   -0.17269E-05 14248   0.296E-02
   1 F= -.51795315E+03 E0= -.51795315E+03  d E =-.749731E-22  mag=    21.0000
  in kB      -4.73697    -6.10699    -6.00812    -0.28019    -0.49236    11.75853
  largest force 809.7 meV/Å
point 6
DAV:  15    -0.518007213410E+03   -0.18451E-05   -0.24060E-05 16440   0.515E-02
   1 F= -.51800721E+03 E0= -.51800721E+03  d E =-.793922E-27  mag=    21.0000
  in kB      -8.23734    -8.18679    -8.16157    -0.00215     0.05098    12.51470
  largest force 10.1 meV/Å
point 7
DAV:  13    -0.518007804159E+03   -0.27627E-05   -0.68926E-06 11584   0.302E-02
   1 F= -.51800780E+03 E0= -.51800780E+03  d E =-.243350E-21  mag=    21.0000
  in kB      -8.20491    -8.23042    -8.35139    -0.01260    -0.00555    12.38981
  largest force 15.2 meV/Å
point 8
DAV:  11    -0.518007743685E+03   -0.19941E-05   -0.27627E-05 17096   0.511E-02
   1 F= -.51800774E+03 E0= -.51800774E+03  d E =-.459134E-19  mag=    21.0000
  in kB      -7.91233    -7.91432    -7.92198    -0.01078     0.01845    12.46137
  largest force 26.4 meV/Å
point 9
DAV:  10    -0.518008209104E+03    0.10500E-05   -0.12480E-05 13152   0.363E-02
   1 F= -.51800821E+03 E0= -.51800821E+03  d E =-.346306E-16  mag=    21.0000
  in kB      -7.91204    -8.08711    -8.04373     0.01398    -0.02769    12.38396
  largest force 24.9 meV/Å
point 10
DAV:   9    -0.518007961377E+03    0.13217E-05   -0.27225E-05 16856   0.517E-02
   1 F= -.51800796E+03 E0= -.51800796E+03  d E =-.491470E-15  mag=    21.0000
  in kB      -8.06360    -8.14651    -8.22103     0.01489    -0.00097    12.44842
  largest force 13.5 meV/Å
point 11
DAV:  10    -0.518008018701E+03    0.96414E-06   -0.44984E-06  9952   0.273E-02
   1 F= -.51800802E+03 E0= -.51800802E+03  d E =-.490781E-13  mag=    21.0000
  in kB      -8.37494    -8.44364    -8.27124     0.01190     0.01445    12.42073
  largest force 52.7 meV/Å
point 12
DAV:   8    -0.518007938170E+03   -0.25806E-05   -0.23751E-05 15160   0.484E-02
   1 F= -.51800794E+03 E0= -.51800794E+03  d E =-.396747E-12  mag=    21.0000
  in kB      -8.07670    -8.14869    -8.20830     0.02177    -0.00740    12.43618
  largest force 7.0 meV/Å
```

The last point's cell, positions and forces are:

```
  volume of cell :      705.56
      direct lattice vectors                 reciprocal lattice vectors
     7.657156819  0.026019361  0.003922366     0.130808987 -0.062066789 -0.002546863
     3.705132400  7.808664563  0.002309443    -0.000424937  0.128270811 -0.021343379
     1.165157137  1.970609034 11.819895243    -0.000043325 -0.000004466  0.084608134

 POSITION                                       TOTAL-FORCE (eV/Angst)
 -----------------------------------------------------------------------------------
      7.33175      4.32923     11.00685        -0.002256     -0.000317      0.005235
      5.55989      6.41297     10.23283         0.001224     -0.000560     -0.004012
      2.21952      2.87933      6.65934         0.003246     -0.000057     -0.000308
      7.75794      2.56213      8.15624         0.001552     -0.000013     -0.004276
      9.81029      6.52607      2.80196        -0.001261      0.000900      0.001177
      9.52198      4.47539      8.72340         0.002012     -0.000508     -0.002202
      7.97681      2.45462      4.77703        -0.001165      0.001943      0.002533
      2.74972      4.48131      0.98849        -0.000315      0.000676      0.001275
      9.40846      6.05623      6.77552         0.000076      0.001060     -0.001639
      5.62861      2.40849      6.52374        -0.002403      0.000007     -0.001680
      4.16140      6.50116      1.00230         0.000044      0.000523      0.001237
      7.48889      8.36858     10.98657        -0.001106     -0.000013      0.001668
      1.69799      2.47574     10.34283        -0.001308      0.000457     -0.004655
      6.21602      8.61725      5.03983        -0.000691      0.001359     -0.000635
      7.67427      6.40030      8.62952         0.001964     -0.001575     -0.001091
      4.24682      7.47861      3.84714        -0.001004      0.001295     -0.000340
      9.45053      8.27505      8.45330         0.001138     -0.001664     -0.002224
      6.72895      7.48471      2.84647        -0.000191      0.000999     -0.000181
      6.62481      0.79302      1.16102        -0.000031     -0.000149      0.002855
      5.77149      0.84430      4.28342        -0.000361      0.001781      0.000389
      7.96033      6.62980      4.82547        -0.000068      0.001242     -0.000796
      8.05394      2.86623      0.76156         0.000341      0.000541      0.000801
      3.77799      4.46739     10.73000         0.001475      0.000786      0.002556
      9.53456      6.41096     10.46498         0.001077     -0.000708     -0.004257
      9.65815      4.62573      4.54018        -0.000471      0.001632      0.000300
      3.74963      2.46464      8.58357        -0.000025     -0.001073      0.000216
      8.08116      5.36598      1.31146        -0.000369      0.000739      0.000265
      5.69909      4.48254      8.23717         0.000167     -0.002458     -0.002398
      6.38236      2.86814      2.71585         0.001234      0.001758      0.002529
      5.84618      4.31770      0.66395        -0.000936      0.001788      0.001770
      6.46168      4.57589      5.02700        -0.000930      0.000868      0.000676
      4.14687      2.95605      4.41659         0.000160      0.001501     -0.001029
      8.07778      7.60796      0.72257        -0.000599      0.000787     -0.000923
     11.17414      8.39346     10.79904         0.000735     -0.000969      0.001697
      5.82723      2.56350     10.14110         0.002194     -0.000503     -0.004008
     10.95320      7.92783      6.20402        -0.000442      0.000882     -0.001038
      3.68508      6.38077      8.40612         0.001422     -0.000316     -0.002131
      2.15811      2.49724      2.73139        -0.002707     -0.000074      0.001462
      5.59710      8.47242      8.40554         0.000521     -0.000635     -0.001423
      5.60932      5.43636      2.88657        -0.000105      0.000117      0.001075
      1.96123      0.64855      0.79975        -0.000719      0.000703      0.000413
      6.00055      6.64555      6.62259         0.000677     -0.000145     -0.001111
      4.18490      5.60039      5.26012        -0.000530      0.001789     -0.000194
      4.41614      2.29484      1.17736        -0.001640      0.000574      0.003694
      1.90325      2.50786      8.61552         0.000960     -0.006179     -0.000253
      9.52022      6.44212      8.71431         0.003064     -0.005274     -0.000202
      6.23836      2.57105      0.88536        -0.000635      0.001429      0.005522
      5.75194      2.54135      8.41230        -0.000284     -0.004526      0.005337
      5.68848      6.42208      8.49873         0.002521     -0.004802      0.001726
      2.23544      2.71251      4.75892        -0.003800      0.000031     -0.000506
      6.06148      2.72265      4.67449         0.000125     -0.002008     -0.000185
     10.10818      6.74867      4.93414        -0.000804      0.003005     -0.002439
      6.27566      6.42205      1.06473         0.000481      0.002085      0.000363
      2.42270      2.54966      0.77512        -0.000218      0.000805      0.000587
      5.93934      6.58398      4.58229        -0.000121      0.001295     -0.000811
      9.78506      6.54028      0.84187        -0.000918     -0.000828     -0.000411
 -----------------------------------------------------------------------------------
    total drift:                                0.003203     -0.021006      0.020850
```

The levels, in eV, are:

```
on the mesh  k = 0.3333 0.0000 0.0000  spin 1  highest filled 0.1979  lowest empty 1.4483
on the mesh  k = 0.0000 0.3333 0.0000  spin 1  highest filled -0.0580  lowest empty 1.4328
```

The gap is 1.4328 − 0.1979 = 1.2349 eV.

Step 2:

```
point 1
DAV:  29    -0.517463872946E+03   -0.26603E-05   -0.11603E-05 11832   0.385E-02
   1 F= -.51746387E+03 E0= -.51746387E+03  d E =-.126428E-32  mag=    21.0000
  in kB      -5.28871    -6.68442   -13.44038     0.92479     0.21711    34.22862
  largest force 556.2 meV/Å
point 2
DAV:  19    -0.517575514491E+03   -0.19951E-07   -0.14766E-05 13072   0.272E-02
   1 F= -.51757551E+03 E0= -.51757551E+03  d E =-.261122E-23  mag=    21.0000
  in kB      -8.20594    -8.37257    -7.96427    -0.42022     0.34655    23.25595
  largest force 260.4 meV/Å
point 3
DAV:  17    -0.517580019791E+03    0.72191E-06   -0.78597E-06 11992   0.361E-02
   1 F= -.51758002E+03 E0= -.51758002E+03  d E =-.181103E-78  mag=    21.0000
  in kB     -12.07407    -8.98773    -8.98967    -0.45240     0.28771    21.09739
  largest force 399.0 meV/Å
point 4
DAV:  16    -0.517614981338E+03    0.31496E-06   -0.20498E-05 15800   0.350E-02
   1 F= -.51761498E+03 E0= -.51761498E+03  d E =-.309151E-57  mag=    21.0000
  in kB      -9.37079    -8.34639    -7.44509    -0.28467     0.04051    21.46596
  largest force 139.5 meV/Å
point 5
DAV:  17    -0.517628760526E+03    0.25130E-05   -0.11211E-05 12704   0.429E-02
   1 F= -.51762876E+03 E0= -.51762876E+03  d E =-.467184E-49  mag=    21.0000
  in kB     -10.33324    -9.78197   -10.68688    -0.17882    -0.21388    19.99973
  largest force 140.1 meV/Å
point 6
DAV:  31    -0.517628754119E+03    0.18837E-07   -0.88553E-06 10992   0.337E-02
   1 F= -.51762875E+03 E0= -.51762875E+03  d E =-.531727E-25  mag=    21.0000
  in kB     -10.01988    -9.47087   -10.41181    -0.17835    -0.21809    19.99681
  largest force 143.8 meV/Å
point 7
DAV:  16    -0.517644879931E+03   -0.44020E-07   -0.16725E-05 14944   0.352E-02
   1 F= -.51764488E+03 E0= -.51764488E+03  d E =-.743164E-77  mag=    21.0000
  in kB      -8.55699    -8.61091    -8.30421    -0.01018     0.12495    18.40868
  largest force 83.3 meV/Å
point 8
DAV:  17    -0.517656740595E+03    0.10964E-05   -0.97870E-06 11992   0.363E-02
   1 F= -.51765674E+03 E0= -.51765674E+03  d E =-.320936E-48  mag=    21.0000
  in kB      -7.60623    -7.73778    -6.78622    -0.02372     0.18847    16.17619
  largest force 74.6 meV/Å
point 9
DAV:  17    -0.517666720391E+03    0.16363E-05   -0.20900E-05 16312   0.517E-02
   1 F= -.51766672E+03 E0= -.51766672E+03  d E =-.236941E-44  mag=    21.0000
  in kB      -9.11394    -8.39008    -9.32919    -0.17574    -0.11633    13.22465
  largest force 147.1 meV/Å
point 10
DAV:  13    -0.517670980903E+03    0.37255E-06   -0.27517E-05 16120   0.566E-02
   1 F= -.51767098E+03 E0= -.51767098E+03  d E =-.264783E-37  mag=    21.0000
  in kB      -8.16413    -7.49862    -8.29467     0.13371     0.02175    13.55497
  largest force 83.4 meV/Å
point 11
DAV:  13    -0.517671885062E+03   -0.19426E-05   -0.14539E-05 13856   0.372E-02
   1 F= -.51767189E+03 E0= -.51767189E+03  d E =-.100866E-32  mag=    21.0000
  in kB      -7.91424    -7.84628    -8.29722     0.11192     0.01114    12.94460
  largest force 25.9 meV/Å
point 12
DAV:  12    -0.517672741824E+03    0.51191E-06   -0.81849E-06 11112   0.402E-02
   1 F= -.51767274E+03 E0= -.51767274E+03  d E =-.175898E-33  mag=    21.0000
  in kB      -8.43471    -8.37833    -8.63877    -0.00370    -0.04432    12.97158
  largest force 23.1 meV/Å
point 13
DAV:  11    -0.517673050489E+03   -0.20143E-05   -0.23843E-05 16584   0.417E-02
   1 F= -.51767305E+03 E0= -.51767305E+03  d E =-.290438E-32  mag=    21.0000
  in kB      -8.36576    -8.07648    -8.70052     0.00389    -0.01101    12.98353
  largest force 44.0 meV/Å
point 14
DAV:  30    -0.517673053841E+03    0.12810E-05   -0.16272E-05 13864   0.374E-02
   1 F= -.51767305E+03 E0= -.51767305E+03  d E =-.234056E-13  mag=    21.0000
  in kB      -8.20264    -7.93832    -8.55086     0.00517    -0.00456    12.97420
  largest force 30.7 meV/Å
point 15
DAV:  11    -0.517673480480E+03   -0.24208E-05   -0.16126E-05 14192   0.416E-02
   1 F= -.51767348E+03 E0= -.51767348E+03  d E =-.559466E-78  mag=    21.0000
  in kB      -8.06824    -8.14178    -8.21991     0.01655     0.00349    12.87548
  largest force 21.7 meV/Å
point 16
DAV:  13    -0.517672891474E+03   -0.13236E-05   -0.11176E-05 12856   0.362E-02
   1 F= -.51767289E+03 E0= -.51767289E+03  d E =-.330165E-64  mag=    21.0000
  in kB      -7.85898    -8.12795    -7.83346     0.03874     0.03587    12.85728
  largest force 25.7 meV/Å
point 17
DAV:  12    -0.517673604580E+03    0.12195E-05   -0.16760E-05 14136   0.420E-02
   1 F= -.51767360E+03 E0= -.51767360E+03  d E =-.142814E-47  mag=    21.0000
  in kB      -7.58198    -7.67775    -7.71448     0.03378     0.02211    12.91866
  largest force 13.0 meV/Å
```

The last point's cell, positions and forces are:

```
  volume of cell :      721.87
      direct lattice vectors                 reciprocal lattice vectors
     7.578077403  0.001433180  0.004064196     0.131968664 -0.062010072  0.004950828
     3.641733019  7.757613998  0.092017135    -0.000012641  0.129172280 -0.021981266
     0.522309215  2.093983420 12.304933466    -0.000043493 -0.000945478  0.081430959

 POSITION                                       TOTAL-FORCE (eV/Angst)
 -----------------------------------------------------------------------------------
      6.15632      4.27320     11.86358        -0.000307     -0.001455      0.001269
      5.44144      6.32711     10.40356        -0.003071      0.000284      0.008100
      2.12102      2.91387      6.91464        -0.001333     -0.000586     -0.000487
      7.42708      2.63261      8.14259        -0.001263     -0.001068     -0.001039
      9.39507      6.55439      3.08421        -0.000852     -0.000120     -0.001721
      9.20117      4.46044      9.04722         0.000594     -0.002475     -0.000981
      7.63216      2.47878      5.17318        -0.000519      0.000283     -0.001546
      2.55086      4.52778      1.54891        -0.001556     -0.000502     -0.001159
      9.24579      5.92352      7.03608        -0.003574     -0.001564     -0.003523
      5.14251      2.41934      6.68556         0.000283      0.000050     -0.000303
      3.93025      6.57176      1.24153         0.000568      0.000271      0.003397
      6.59575      8.46620     11.67136         0.002858     -0.000845      0.000264
      1.09593      2.43902     10.50697        -0.002334      0.000304      0.003907
      5.93528      8.63186      5.27795        -0.001595     -0.000299     -0.000942
      7.27276      6.27558      8.46575        -0.007190     -0.004723     -0.000416
      3.95417      7.55605      4.08612        -0.000062     -0.000894     -0.002247
      8.95169      8.25066      8.67764        -0.003665      0.002561     -0.003322
      6.50161      7.49083      3.05263        -0.001557      0.001712     -0.001249
      6.39088      0.82095      1.51499        -0.000058      0.000886     -0.000108
      5.47414      0.91157      4.44066         0.000127      0.000581     -0.000770
      7.60911      6.67607      5.20946        -0.001432      0.001714     -0.001744
      7.74738      2.88103      0.78986         0.000111     -0.000564      0.003599
      3.17841      4.92615     11.60056         0.000545     -0.003319      0.002923
      8.63933      6.40054     10.65365         0.003574     -0.000555      0.012294
      9.21032      4.62735      4.75240         0.000433     -0.000292     -0.001415
      3.41949      2.48361      9.05360        -0.000773      0.003749     -0.000725
      7.78023      5.35773      1.51273         0.000501      0.000051     -0.000200
      5.20285      4.46865      8.38425        -0.001958     -0.001856     -0.000600
      6.27982      2.98304      2.97160        -0.001217     -0.000049     -0.001401
      5.52001      4.31163      0.86575        -0.000568      0.000030      0.001569
      6.14150      4.62555      5.26302        -0.001253      0.000236      0.000248
      3.84565      3.02608      4.50086        -0.000640     -0.000011      0.000539
      7.83048      7.61779      0.82449         0.000370      0.000055      0.002148
     10.25871      8.19967     11.62432        -0.000423      0.002751     -0.005843
      5.75911      2.55634     10.24928         0.001509      0.001254      0.004747
     10.55562      7.92356      6.48468         0.003409      0.000391     -0.000674
      3.31005      6.52175      8.94985         0.005123      0.001950     -0.003550
      1.70209      2.43576      2.99523         0.002437     -0.000403     -0.001298
      5.25821      8.45409      8.66219         0.001128      0.001135     -0.000965
      5.33138      5.47428      3.08130         0.001776     -0.000828     -0.000278
      1.80047      0.73202      0.85476        -0.000488      0.001805      0.001301
      5.41902      6.69425      6.79866         0.002622      0.000903     -0.003212
      3.84425      5.57125      5.32986         0.001172      0.000071      0.003185
      4.16009      2.29953      1.68883         0.000722      0.000217     -0.001600
      1.58493      2.52838      8.84068        -0.004860     -0.003922      0.005446
      9.05032      6.40857      8.96551         0.002359     -0.001465     -0.007236
      5.94507      2.57971      1.18485         0.000596      0.004055     -0.007593
      5.41791      2.54341      8.55432        -0.001255     -0.002222      0.007652
      5.30489      6.40344      8.68203         0.012331      0.002868     -0.002820
      1.96358      2.77266      5.01375        -0.001513     -0.001522      0.001726
      5.74297      2.77259      4.88231        -0.000010     -0.003832     -0.002430
      9.73774      6.75136      5.19579         0.000748      0.000819     -0.000957
      6.01744      6.43811      1.25100         0.003303      0.002203     -0.002438
      2.19856      2.63631      1.10605        -0.000990      0.001382     -0.000556
      5.62216      6.61699      4.77837        -0.001658     -0.000522     -0.002559
      9.49376      6.53749      1.12934        -0.001229      0.001321      0.005591
 -----------------------------------------------------------------------------------
    total drift:                                0.000433     -0.007713      0.002696
```

The levels, in eV, are:

```
on the mesh  k = 0.3333 0.0000 0.0000  spin 1  highest filled -0.0394  lowest empty 1.2443
on the mesh  k = 0.0000 0.3333 0.5000  spin 1  highest filled -0.2419  lowest empty 1.2386
```

The gap is 1.2386 − (-0.0394) = 1.2780 eV.

Step 3:

```
point 1
DAV:  31    -0.517084525891E+03    0.78911E-06   -0.22314E-06  9184   0.191E-02
   1 F= -.51708453E+03 E0= -.51708453E+03  d E =-.585496E-18  mag=    21.0000
  in kB      -2.60366    -5.98031   -13.08534     0.28416     1.05795    36.39901
  largest force 745.7 meV/Å
point 2
DAV:  16    -0.517263779116E+03    0.13585E-05   -0.17052E-05 14544   0.427E-02
   1 F= -.51726378E+03 E0= -.51726378E+03  d E =-.113648E-83  mag=    21.0000
  in kB      -7.25254    -7.76775    -6.48258    -0.02973    -0.09530    22.47328
  largest force 289.5 meV/Å
point 3
DAV:  19    -0.517300117746E+03    0.28719E-06   -0.58239E-06 10408   0.325E-02
   1 F= -.51730012E+03 E0= -.51730012E+03  d E =-.744321E-36  mag=    21.0000
  in kB     -12.31313   -10.32167    -7.84740    -0.04203    -0.19731    14.97579
  largest force 558.0 meV/Å
point 4
DAV:  18    -0.517395104285E+03    0.15499E-05   -0.21746E-05 15880   0.406E-02
   1 F= -.51739510E+03 E0= -.51739510E+03  d E =-.287600E-36  mag=    21.0000
  in kB      -8.66478    -8.63574    -7.74504    -0.13409    -0.17497    11.77674
  largest force 152.8 meV/Å
point 5
DAV:  19    -0.517423265174E+03    0.11143E-05   -0.11873E-05 12256   0.333E-02
   1 F= -.51742327E+03 E0= -.51742327E+03  d E =-.448807E-13  mag=    21.0000
  in kB      -5.40175    -5.98301    -5.55726     0.07597    -0.33305    10.51888
  largest force 188.7 meV/Å
point 6
DAV:  17    -0.517451679366E+03    0.15345E-05   -0.12131E-05 12752   0.444E-02
   1 F= -.51745168E+03 E0= -.51745168E+03  d E =-.200857E-24  mag=    21.0000
  in kB      -7.10086    -8.15109    -8.27311     0.28534     0.17714     7.44102
  largest force 199.6 meV/Å
point 7
DAV:  16    -0.517459527184E+03    0.19317E-05   -0.10340E-05 12528   0.349E-02
   1 F= -.51745953E+03 E0= -.51745953E+03  d E =-.709570E-20  mag=    21.0000
  in kB      -7.92042    -8.22924    -8.28308    -0.21745    -0.07915     5.18752
  largest force 110.3 meV/Å
point 8
DAV:  16    -0.517462591739E+03    0.10639E-06   -0.59944E-06 10712   0.285E-02
   1 F= -.51746259E+03 E0= -.51746259E+03  d E =-.169516E-87  mag=    21.0000
  in kB      -8.30936    -7.71647    -7.05075     0.03334    -0.27712     5.02372
  largest force 166.9 meV/Å
point 9
DAV:  30    -0.517462594024E+03    0.39324E-06   -0.21797E-06  9384   0.182E-02
   1 F= -.51746259E+03 E0= -.51746259E+03  d E =-.493449E-63  mag=    21.0000
  in kB      -8.32659    -7.73659    -7.05739     0.03397    -0.28822     5.02080
  largest force 167.1 meV/Å
point 10
DAV:  15    -0.517468776812E+03   -0.46040E-06   -0.12939E-05 13424   0.390E-02
   1 F= -.51746878E+03 E0= -.51746878E+03  d E =-.205791E-26  mag=    21.0000
  in kB      -7.61139    -7.49501    -7.92262    -0.14096    -0.17938     4.66299
  largest force 99.2 meV/Å
point 11
DAV:  14    -0.517471152258E+03   -0.16874E-05   -0.98771E-06 11672   0.284E-02
   1 F= -.51747115E+03 E0= -.51747115E+03  d E =-.190063E-29  mag=    21.0000
  in kB      -7.46337    -7.61487    -7.84500     0.03925     0.02454     4.72511
  largest force 29.7 meV/Å
point 12
DAV:  11    -0.517471613302E+03   -0.37631E-06   -0.22078E-05 16288   0.437E-02
   1 F= -.51747161E+03 E0= -.51747161E+03  d E =-.642055E-22  mag=    21.0000
  in kB      -7.66579    -7.79608    -7.85799     0.00180    -0.05920     4.63901
  largest force 27.3 meV/Å
point 13
DAV:  12    -0.517471295470E+03   -0.15822E-05   -0.87419E-06 12088   0.341E-02
   1 F= -.51747130E+03 E0= -.51747130E+03  d E =-.734068E-17  mag=    21.0000
  in kB      -7.67399    -7.71674    -7.85618    -0.03892    -0.10673     4.82248
  largest force 24.7 meV/Å
point 14
DAV:  11    -0.517471685892E+03   -0.43007E-06   -0.22363E-05 16224   0.442E-02
   1 F= -.51747169E+03 E0= -.51747169E+03  d E =-.104196E-11  mag=    21.0000
  in kB      -7.37975    -7.43798    -7.53944     0.00329    -0.05793     4.63699
  largest force 16.6 meV/Å
```

The last point's cell, positions and forces are:

```
  volume of cell :      750.59
      direct lattice vectors                 reciprocal lattice vectors
     7.568908698 -0.008317783  0.004107719     0.132045554 -0.061700916  0.011208495
     3.622463739  7.762198840  0.053936344     0.000152761  0.128900390 -0.020465339
    -0.136644758  2.029653679 12.782699485    -0.000043077 -0.000524065  0.078313488

 POSITION                                       TOTAL-FORCE (eV/Angst)
 -----------------------------------------------------------------------------------
      5.03991      4.09490     12.52487        -0.000797     -0.000495     -0.001979
      5.34548      6.16219     10.56957         0.000460      0.000813     -0.001903
      1.97264      2.87504      7.08619        -0.001361     -0.000931     -0.000252
      7.30999      2.56374      8.28872        -0.001340      0.000375      0.001440
      9.05413      6.45246      3.23962         0.000311     -0.002143     -0.000129
      1.44761      4.46306      9.18821        -0.001552      0.003221     -0.000748
      7.37103      2.45662      5.34265         0.001627      0.000158     -0.000712
      2.10748      4.48435      1.45154         0.000954     -0.000250     -0.002651
      9.04327      5.89209      7.20476        -0.000529      0.000923      0.001307
      4.95636      2.36058      6.87896        -0.000489     -0.001353     -0.001417
      3.49633      6.47409      1.38933         0.001130     -0.001534     -0.000545
      5.50012      8.31867     12.35012         0.000484      0.000107     -0.000674
      0.95633      2.46288     10.68448         0.001048      0.000652      0.002952
      2.00494      0.84802      5.34158         0.000969      0.000248     -0.002471
      7.12512      6.42246      8.61115        -0.002017      0.000062      0.001520
      3.65230      7.49624      4.22861         0.000881     -0.000158     -0.000390
      8.89043      8.28004      8.93536         0.000043     -0.000085      0.000135
      6.19866      7.38650      3.25442         0.001121     -0.000667     -0.000007
      5.99387      0.76598      1.72284         0.000906     -0.008007      0.002096
      5.20891      0.87028      4.59913         0.000762     -0.000462     -0.000574
      7.33415      6.66006      5.41958         0.000653      0.000583      0.000008
      7.35828      2.80577      0.89669         0.009059      0.000285     -0.001262
      2.23696      4.56777     12.24777         0.000243      0.002240     -0.000435
      8.52150      6.36479     10.80138        -0.001021     -0.001092      0.000225
      8.94829      4.59749      4.95158         0.001365      0.000760      0.000324
      3.30501      2.52058      9.24920        -0.000935     -0.001012     -0.001125
      7.37051      5.31536      1.67332         0.001668     -0.000352     -0.001489
      5.11383      4.47124      8.43443         0.000035      0.002698     -0.000833
      5.96052      2.94549      3.11745         0.000772      0.000912      0.003633
      5.12907      4.23812      1.00773         0.000501      0.005392     -0.001907
      5.88391      4.59726      5.40545         0.000782      0.001379      0.000303
      3.58892      2.99304      4.69449         0.000096      0.000842     -0.000182
      7.35447      7.60083      1.04047        -0.000607     -0.001549      0.000102
      9.07979      8.44880     12.20605        -0.001636     -0.003062     -0.000695
      5.73047      2.75486     10.41003        -0.002379     -0.000533     -0.001387
     10.26887      7.91663      6.61644         0.000156      0.001263      0.000059
      3.18472      6.48538      9.11358        -0.001393     -0.002180     -0.001312
      1.39416      2.49409      3.16637         0.000893      0.001421     -0.000015
      5.14449      8.44204      8.89559        -0.002233     -0.001472      0.002969
      4.94024      5.41526      3.25683        -0.000639      0.000152     -0.000021
      1.32805      0.64884      1.18532         0.000537     -0.001641      0.001202
      5.17769      6.72308      6.98312         0.002184      0.002090      0.001020
      3.58812      5.55639      5.55241         0.000788      0.001362      0.001358
      3.78357      2.28272      1.90815        -0.005855     -0.000356     -0.000772
      1.46113      2.52597      9.03250        -0.009305      0.007028     -0.008933
      8.90767      6.41719      9.11642         0.001632      0.009291      0.013702
      5.55342      2.51596      1.34734         0.008340     -0.007717      0.000098
      5.31082      2.56876      8.74062        -0.006360      0.007776     -0.007599
      5.16903      6.37754      8.85906        -0.012203      0.001775      0.006412
      1.71206      2.74961      5.20237         0.006961     -0.002673      0.002223
      5.48208      2.72785      5.05585         0.003711     -0.004172     -0.000361
      9.45627      6.72062      5.34526         0.000325     -0.002994     -0.001904
      5.58324      6.37654      1.44578        -0.002155     -0.006221      0.001329
      1.81837      2.54722      1.25431         0.000993     -0.003640     -0.000425
      5.33569      6.57386      4.96382         0.000682     -0.000567     -0.001426
      9.04530      6.51971      1.28412         0.001735      0.003509      0.002116
 -----------------------------------------------------------------------------------
    total drift:                               -0.033238     -0.007792      0.020380
```

The levels, in eV, are:

```
on the mesh  k = 0.3333 0.3333 0.0000  spin 1  highest filled -0.3802  lowest empty 0.8623
on the mesh  k = -0.3333 0.3333 0.5000  spin 1  highest filled -0.3868  lowest empty 0.8593
```

The gap is 0.8593 − (-0.3802) = 1.2395 eV.

The table follows the longest of each kind of bond that the unstrained crystal has, which are the contacts within 1.2 times an atom's nearest distance and under 1 Å longer than the sum of the covalent radii, or else under 1.1 times that sum, counting only a cation's distances to anions. Together, the steps are:

| strain (%) | stress (GPa) | energy (meV/atom) | volume (Å³/atom) | space group | gap on the mesh (eV) | cell's moment (μB) | largest atom's moment (μB) | longest Fe–F (Å) | longest Mn–F (Å) | longest Sn–F (Å) | longest Ti–F (Å) | longest Zr–F (Å) |
| --- | --- | --- | --- | --- | --- | --- | --- | --- | --- | --- | --- | --- |
| 0.00 | 0.001 | 0.00 | 12.577 | P1 | 1.218 | 21.00 | 4.17 | 2.041 | 2.083 | 2.155 | 2.017 | 2.198 |
| 5.33 | 1.244 | 2.61 | 12.599 | P1 | 1.235 | 21.00 | 4.17 | 2.040 | 2.075 | 2.156 | 2.016 | 2.229 |
| 10.57 | 1.292 | 8.58 | 12.891 | P1 | 1.278 | 21.00 | 4.17 | 2.063 | 2.061 | 2.164 | 2.036 | 2.257 |
| 16.11 | 0.464 | 12.19 | 13.403 | P1 | 1.240 | 21.00 | 4.17 | 2.076 | 2.070 | 2.146 | 2.042 | 2.230 |

In the relaxed steps the other five stresses stay within 0.031 GPa of the unstrained cell's. The first step's rise in stress over its strain is 23.3 GPa, where the elastic tensor, calculated separately, gives 24.0 for a very small one. The work of a step is the mean of stress times volume at its two ends, times its logarithmic strain, summed over the components. Up to step 2 that comes to 7.8 meV per atom, against a rise in energy of 8.6.

The highest stress is 1.29 GPa, at step 2, so the peak lies at a strain between 5.3 and 16.1%. If the curve bends downwards, no step rises by more than the one before it, so the peak is at most 2 × 1.244 − 0.001 = 2.49 GPa. The strength is then 1.29 to 2.49 GPa. At step 3 the bond that has stretched most in proportion, which need not be the longest, is Mn–F, from 2.00 Å at rest to 2.07.

### All the loads

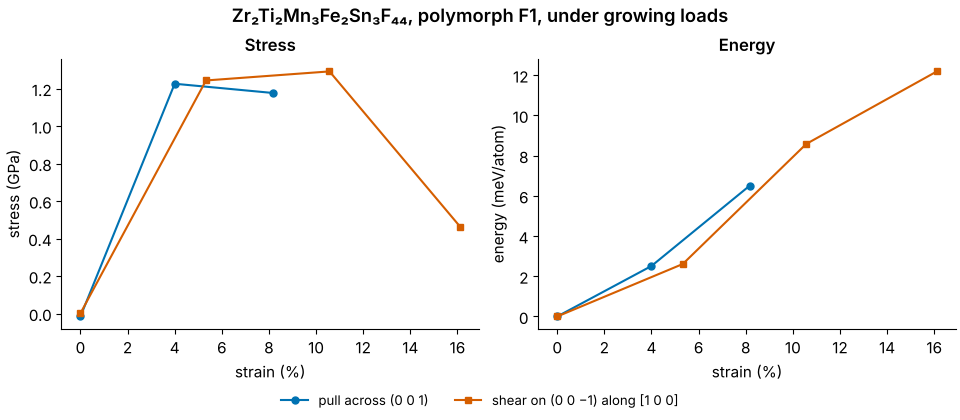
The stress (left) and the energy (right) of polymorph F1 along each load, with the other strains and the atoms relaxed at every step. A curve's peak, which lies near its highest point, is its ideal strength.

These strengths are for a perfect crystal at 0 K, with its symmetry kept, and along these loads alone. The weakest direction may be another, and vibrations and flaws would lower them all. Their ranges come from the steps' size alone, and leave out the k-mesh and the functional's error.
